# Simulated properties of Sm4Au3Br11, polymorph S7

The nominal charges in Sm4Au3Br11 are Sm +2, Au +1 and Br -1. A structure search gave the polymorphs and their orderings their names. “The learned potential” is the interatomic potential of that search. Our DFT code, like VASP, is a plane-wave DFT code. These logs supplement a report on the compound, whose other calculations supply the inputs that aren't derived here.

S7, an ordered state, as partly relaxed in r²SCAN+rVV10 with no U, in fractional coordinates:
P-1; a 7.381, b 8.282, c 16.938, α 95.1, β 93.5, γ 93.5
Sm 2i 0.162 0.859 0.891
Sm 2i 0.844 0.640 0.112
Sm 2i 0.949 0.560 0.631
Sm 2i 0.916 0.051 0.642
Au 2i 0.158 0.193 0.508
Au 2i 0.202 0.875 0.528
Au 2i 0.501 0.105 0.563
Br 2i 0.418 0.614 0.850
Br 2i 0.189 0.141 0.018
Br 2i 0.255 0.530 0.524
Br 2i 0.905 0.079 0.820
Br 2i 0.807 0.165 0.301
Br 2i 0.820 0.679 0.301
Br 2i 0.338 0.691 0.327
Br 2i 0.665 0.778 0.660
Br 2i 0.418 0.116 0.852
Br 2i 0.914 0.587 0.815
Br 2i 0.806 0.365 0.981
Sm has 5 to 8 Br at 2.88–3.25 Å; Au has 1 to 3 Br at 2.59–3.30 Å.
By those neighbours, the Sm polyhedra share edges and faces with one another and form sheets; the Au polyhedra share corners with one another and form isolated groups. All the bonds between cations and anions together form sheets.

A calculation below may use another cell or other axes, or relax the structure again.

## Magnetism of Sm4Au3Br11, polymorph S7

These runs look for the magnetic ground state. They fix a Hubbard U, try several fillings of the open shells, and go on to compare spin orders where there are any to compare.

Starting structure, polymorph S7, from a relaxation in r²SCAN+rVV10 that didn't meet its tolerances
atoms  volume (Å³ an atom)
36     28.530

Our DFT code, linear response in r²SCAN+U, polymorph S7, in a first state, with U in = Sm 4.0 eV, cell repeated 1×1×1
Crystal: 36 atoms, lattice volume = 1027.064 Å³
The response gave no U.

Our DFT code, linear response in r²SCAN+U, polymorph S7, in the lowest state of the search below, with U in = Sm 4.0 eV, cell repeated 1×1×1
Crystal: 36 atoms, lattice volume = 1027.064 Å³
The response gave no U.

U by element, polymorph S7. The U used comes from the state before the last search, as the mean over that element's sites, and the last column is how far it moves when recalculated in that search's lowest state
element  U used (eV)  from                           change (eV)
Sm       4.0          not calculated: a trial value  no usable value

Occupation-matrix control in r²SCAN+U, polymorph S7, Sm with 5 electrons: 37 of 38 starts converged (its two orbital bases give 37 distinct high-spin fillings), and the lowest 10 are listed.

start                                       above lowest (eV an ion)  gap (eV)  moments (μB)
↑ y3 z3 y(z2-x2) z(x2-y2) xyz, ↓ none       0.0000                    0.00      Sm |m| 5.20 to 5.40
↑ z3 xz2 xyz x(x2-3y2) y(3x2-y2), ↓ none    0.0009                    0.00      Sm |m| 5.20 to 5.40
↑ x3 z3 x(y2-z2) y(z2-x2) z(x2-y2), ↓ none  0.0015                    0.00      Sm |m| 5.19 to 5.40
↑ x3 z3 y(z2-x2) z(x2-y2) xyz, ↓ none       0.0015                    0.00      Sm |m| 5.20 to 5.40
↑ z3 yz2 z(x2-y2) xyz x(x2-3y2), ↓ none     0.0016                    0.00      Sm |m| 5.20 to 5.40
↑ x3 y3 z3 x(y2-z2) y(z2-x2), ↓ none        0.0019                    0.00      Sm |m| 5.20 to 5.41
↑ x3 z3 x(y2-z2) y(z2-x2) xyz, ↓ none       0.0020                    0.00      Sm |m| 5.20 to 5.40
↑ z3 xz2 yz2 z(x2-y2) y(3x2-y2), ↓ none     0.0022                    0.00      Sm |m| 5.19 to 5.40
↑ y3 z3 x(y2-z2) z(x2-y2) xyz, ↓ none       0.0025                    0.00      Sm |m| 5.20 to 5.40
↑ x3 y3 z3 x(y2-z2) z(x2-y2), ↓ none        0.0026                    0.00      Sm |m| 5.20 to 5.40

The routes to the ground state at that U, polymorph S7. Each is named for its start, which the run is free to leave. The fillings tried have the nominal charge's count of electrons, or one within an electron of it. Where none of them beat the state that the search began with, an element's lowest filling is that state's
route                          E (eV)         gap (eV)  moments (μB)
lowest of all                  -206543.36319  0.0       Sm +5.20,+5.20,+5.20,+5.20,+5.40,+5.29,+5.29,+5.39
each element's lowest filling  -206540.35421  0.0       Sm -5.24,+5.24,-5.23,-5.23,+5.51,+3.03,+3.03,+5.51
Our code's search              -206543.34962  0.001     Sm +5.20,-5.20,-5.20,+5.20,-5.41,+5.30,-5.30,+5.41
U-ramping                      not converged            none

Unlike fillings after relaxation of the cell and atoms in r²SCAN+U+D4, polymorph S7. The spin orders are calculated on filling 1
state      atoms  volume (Å³ an atom)  space group  E (eV)         gap (eV)  moments (μB)
filling 1  36     30.276               P-1          -206547.8165   0.0       Sm +5.28,+5.29,+5.31,+5.32,+5.49,+5.39,+5.38,+5.48
filling 2  36     29.938               P-1          -206547.76676  0.0       Sm +5.24,+5.25,+5.28,+5.29,+5.46,+5.34,+5.34,+5.46
filling 3  36     29.662               P1           -206543.96517  0.0       Sm +5.33,+5.26,+5.28,+1.00,+5.53,+3.01,+5.33,+5.47

The primitive cell to which the supercells and wavevectors below refer, and its spins, polymorph S7
a =   7.5175  -0.0919   0.0190  (Å; length 7.518)
b =  -0.6158   8.3061  -0.0695  (Å; length 8.329)
c =  -0.9967  -1.7180  17.4829  (Å; length 17.595)
element  fractional position   moment (μB)
Sm       0.1556 0.8608 0.8967  +5.28
Sm       0.8469 0.1396 0.1027  +5.29
Sm       0.8508 0.6382 0.1124  +5.31
Sm       0.1494 0.3620 0.8875  +5.32
Sm       0.9354 0.5470 0.6387  +5.49
Sm       0.8818 0.0413 0.6555  +5.39
Sm       0.1161 0.9589 0.3451  +5.38
Sm       0.0656 0.4531 0.3602  +5.49

The order that is called the lowest from here on, polymorph S7
dddduuuuuuuudddd in 101/010/002
By total energy a primitive cell, a run in another supercell lies below it, because the two supercells' parallel starts differ by more than its lead over that run. That can come from their k-meshes, or from a parallel start trapped in a higher state, which would flatter its supercell's orders, so this order may not be the lowest.

The lowest order after its own relaxation in r²SCAN+U+D4, polymorph S7. A supercell has its own k-mesh, so this energy doesn't compare with the primitive cell's
state         atoms  volume (Å³ an atom)  space group  E (eV)         gap (eV)  moments (μB)
lowest order  72     30.276               P-1          -413095.62707  0.002     Sm |m| 5.27 to 5.49

The calculations on polymorph S7 stopped here
The hybrid's relaxation didn't end.

### Limits

An order is the lowest only among the collinear ones that were tried, and on the one state of the open shells that they started from. Any temperature is for classical spins with fitted couplings. For an open f shell that isn't half filled, those leave out the shell's large anisotropy, and the temperature is no prediction.

## Thermal expansion and heat capacity of polymorph S7

The phonons here are calculated in the learned interatomic potential that was used for the structure search.

A harmonic crystal doesn't expand. A real one does because its frequencies change with strain, so that straining it can lower the phonons' free energy at the cost of some elastic energy. Two routes are taken. The first expands to first order about the static structure, which gives every direction. The second finds the least of the free energy over several volumes, which also gives the bulk modulus against temperature, but it keeps the static shape of the cell at each volume. Neither includes the change of frequency that the phonons' own amplitudes bring.

### Polymorph S7

The structure (P-1, 36 atoms) was taken from DFT and relaxed again in the learned potential, since phonons need a structure at rest in the forces that are used. Its volume went from 28.529 to 28.038 Å³ per atom, a change of −1.7%, and the furthest that an atom moved within the cell was 0.123 Å. The conventional cell is then a = 7.365, b = 8.251 and c = 16.753 Å, with α = 95.5°, β = 93.6° and γ = 93.1°.

The force constants come from moving each of the 36 atoms of the primitive cell by ±0.02 Å along three axes, in a supercell of 1404 atoms whose shortest repeat is 36.4 Å. On a mesh of 10×10×4 wave vectors, which avoids Γ, the frequencies reach 5.63 THz and average 3.14 THz. The lowest is 0.16 THz, so none is imaginary.

The mesh's modes are spread as follows, per atom of the crystal. Each mode is divided among the elements by their shares of its kinetic energy.

| Frequency (THz) | All | Br | Sm | Au |
| --- | --- | --- | --- | --- |
| 0.00 to 0.19 | 0.0011 | 0.0005 | 0.0003 | 0.0003 |
| 0.19 to 0.38 | 0.0069 | 0.0028 | 0.0020 | 0.0022 |
| 0.38 to 0.56 | 0.0183 | 0.0069 | 0.0051 | 0.0064 |
| 0.56 to 0.75 | 0.0372 | 0.0126 | 0.0097 | 0.0149 |
| 0.75 to 0.94 | 0.0617 | 0.0199 | 0.0150 | 0.0268 |
| 0.94 to 1.13 | 0.0750 | 0.0238 | 0.0189 | 0.0323 |
| 1.13 to 1.31 | 0.0893 | 0.0315 | 0.0249 | 0.0329 |
| 1.31 to 1.50 | 0.1024 | 0.0359 | 0.0297 | 0.0368 |
| 1.50 to 1.69 | 0.1276 | 0.0483 | 0.0401 | 0.0392 |
| 1.69 to 1.88 | 0.1104 | 0.0470 | 0.0379 | 0.0256 |
| 1.88 to 2.07 | 0.1492 | 0.0650 | 0.0443 | 0.0398 |
| 2.07 to 2.25 | 0.0989 | 0.0587 | 0.0218 | 0.0184 |
| 2.25 to 2.44 | 0.1037 | 0.0636 | 0.0212 | 0.0189 |
| 2.44 to 2.63 | 0.1169 | 0.0764 | 0.0275 | 0.0130 |
| 2.63 to 2.82 | 0.1301 | 0.0933 | 0.0236 | 0.0132 |
| 2.82 to 3.00 | 0.1243 | 0.0891 | 0.0203 | 0.0148 |
| 3.00 to 3.19 | 0.1086 | 0.0824 | 0.0131 | 0.0130 |
| 3.19 to 3.38 | 0.1224 | 0.0927 | 0.0160 | 0.0136 |
| 3.38 to 3.57 | 0.1518 | 0.1126 | 0.0234 | 0.0158 |
| 3.57 to 3.76 | 0.1514 | 0.1198 | 0.0194 | 0.0122 |
| 3.76 to 3.94 | 0.1754 | 0.1342 | 0.0242 | 0.0171 |
| 3.94 to 4.13 | 0.1494 | 0.1155 | 0.0225 | 0.0115 |
| 4.13 to 4.32 | 0.1354 | 0.0982 | 0.0277 | 0.0095 |
| 4.32 to 4.51 | 0.1696 | 0.1167 | 0.0370 | 0.0158 |
| 4.51 to 4.69 | 0.1174 | 0.0746 | 0.0274 | 0.0153 |
| 4.69 to 4.88 | 0.0883 | 0.0543 | 0.0248 | 0.0092 |
| 4.88 to 5.07 | 0.0689 | 0.0420 | 0.0216 | 0.0053 |
| 5.07 to 5.26 | 0.0950 | 0.0564 | 0.0295 | 0.0091 |
| 5.26 to 5.44 | 0.0665 | 0.0367 | 0.0275 | 0.0023 |
| 5.44 to 5.63 | 0.0467 | 0.0217 | 0.0103 | 0.0147 |

#### Heat capacity and entropy

With x = hν/kT, a mode adds k·x²eˣ/(eˣ − 1)² to the heat capacity, k[x/(eˣ − 1) − ln(1 − e⁻ˣ)] to the entropy, and hν/2 + kT ln(1 − e⁻ˣ) to the free energy. These are averaged over the mesh, and given per atom. The mean square frequency is 11.53 THz², which corresponds to a Debye temperature of (h/k)·√(5⟨ν²⟩/3) = 210 K.

| T (K) | Free energy (meV) | Energy (meV) | Entropy (k) | Cv (k) | Cv (J/(g K)) |
| --- | --- | --- | --- | --- | --- |
| 0 | 19.46 | 19.46 | 0.0000 | 0.0000 | 0.0000 |
| 30 | 19.12 | 20.20 | 0.4156 | 0.7975 | 0.0576 |
| 40 | 18.64 | 21.06 | 0.7004 | 1.1960 | 0.0864 |
| 50 | 17.91 | 22.24 | 1.0057 | 1.5427 | 0.1115 |
| 75 | 14.92 | 26.26 | 1.7548 | 2.1319 | 0.1540 |
| 100 | 10.41 | 31.23 | 2.4159 | 2.4472 | 0.1768 |
| 125 | 4.58 | 36.71 | 2.9827 | 2.6234 | 0.1896 |
| 150 | −2.38 | 42.48 | 3.4711 | 2.7290 | 0.1972 |
| 200 | −19.14 | 54.52 | 4.2738 | 2.8419 | 0.2053 |
| 250 | −38.98 | 66.89 | 4.9145 | 2.8971 | 0.2093 |
| 300 | −61.33 | 79.45 | 5.4457 | 2.9278 | 0.2116 |
| 350 | −85.80 | 92.11 | 5.8985 | 2.9467 | 0.2129 |
| 400 | −112.08 | 104.83 | 6.2929 | 2.9590 | 0.2138 |
| 450 | −139.96 | 117.60 | 6.6419 | 2.9675 | 0.2144 |
| 500 | −169.26 | 130.40 | 6.9549 | 2.9737 | 0.2149 |
| 600 | −231.61 | 156.06 | 7.4979 | 2.9817 | 0.2154 |
| 700 | −298.25 | 181.78 | 7.9579 | 2.9865 | 0.2158 |
| 800 | −368.58 | 207.53 | 8.3569 | 2.9897 | 0.2160 |
| 900 | −442.14 | 233.30 | 8.7091 | 2.9918 | 0.2162 |
| 1000 | −518.58 | 259.09 | 9.0245 | 2.9934 | 0.2163 |

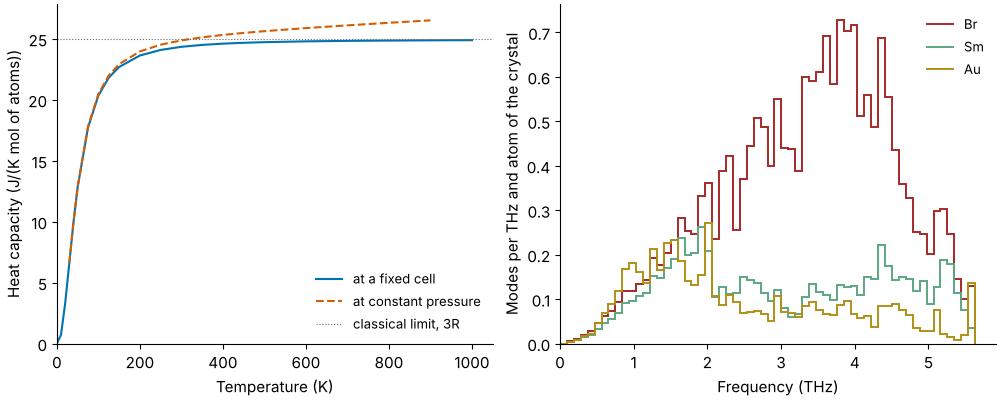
The lattice's heat capacity in S7 (left), and the density of the phonons from which it comes, divided among the elements by their shares of each mode's kinetic energy (right). The curve at constant pressure ends before the strain from warming passes 1.7% in the mean or 3% in one direction.

#### Stiffness

The cell was strained by ±0.6% in each of the six Voigt directions, with shears as engineering strains, and its atoms were relaxed each time. x, y and z are the Cartesian axes in which the conventional cell's unit vectors are a = (1.000, 0.003, −0.001), b = (−0.058, 0.998, −0.003), c = (−0.063, −0.097, 0.993). Stresses are in GPa, and positive in tension.

| Strain | xx | yy | zz | yz | xz | xy | Energy (meV/atom) | Largest shift (Å) |
| --- | --- | --- | --- | --- | --- | --- | --- | --- |
| +xx | 0.274 | 0.088 | 0.079 | 0.023 | 0.001 | 0.008 | 0.149 | 0.018 |
| −xx | −0.299 | −0.095 | −0.086 | −0.023 | 0.000 | −0.007 | 0.158 | 0.018 |
| +yy | 0.088 | 0.360 | 0.129 | −0.007 | 0.011 | −0.001 | 0.193 | 0.014 |
| −yy | −0.095 | −0.374 | −0.132 | 0.009 | −0.012 | −0.001 | 0.198 | 0.015 |
| +zz | 0.080 | 0.129 | 0.294 | −0.011 | −0.010 | 0.019 | 0.159 | 0.016 |
| −zz | −0.085 | −0.133 | −0.315 | 0.012 | 0.012 | −0.021 | 0.166 | 0.016 |
| +yz | 0.022 | −0.009 | −0.013 | 0.117 | 0.010 | 0.026 | 0.064 | 0.017 |
| −yz | −0.024 | 0.008 | 0.009 | −0.115 | −0.010 | −0.026 | 0.063 | 0.017 |
| +xz | −0.001 | 0.010 | −0.012 | 0.010 | 0.046 | 0.017 | 0.027 | 0.018 |
| −xz | −0.002 | −0.012 | 0.010 | −0.010 | −0.046 | −0.018 | 0.027 | 0.018 |
| +xy | 0.007 | 0.000 | 0.019 | 0.026 | 0.017 | 0.031 | 0.019 | 0.019 |
| −xy | −0.008 | 0.000 | −0.021 | −0.026 | −0.018 | −0.031 | 0.019 | 0.019 |

Each column of the stiffness is the difference between two such stresses over 0.012. So C₁₁ = (0.274 − (−0.299))/0.012 = 47.8 GPa. Making the matrix symmetric and giving it the relaxed structure's symmetry changes no entry by more than 0.1 GPa.

| C (GPa) | xx | yy | zz | yz | xz | xy |
| --- | --- | --- | --- | --- | --- | --- |
| xx | 47.8 | 15.3 | 13.7 | 3.9 | 0.0 | 1.2 |
| yy | 15.3 | 61.2 | 21.8 | −1.4 | 1.9 | 0.0 |
| zz | 13.7 | 21.8 | 50.7 | −1.9 | −1.9 | 3.4 |
| yz | 3.9 | −1.4 | −1.9 | 19.3 | 1.6 | 4.3 |
| xz | 0.0 | 1.9 | −1.9 | 1.6 | 7.7 | 3.0 |
| xy | 1.2 | 0.0 | 3.4 | 4.3 | 3.0 | 5.2 |

Its least eigenvalue is 2.2 GPa, so it resists every strain. Its inverse is the compliance S, and one over the sum of S's upper left nine entries is the static bulk modulus under even pressure, 27.5 GPa.

#### Grüneisen parameters

The force constants were calculated again in each of the twelve strained cells. A mode with eigenvector e and angular frequency ω then has γᵢ = −⟨e|∂D/∂εᵢ|e⟩/(2ω²) = −∂ln ω/∂εᵢ, where D is the dynamical matrix, and its volume parameter is the mean of γ along x, y and z. The optical modes at Γ are these. Modes within 0.005 THz share their mean. No separate long-range electric term is added to the phonons, so the splitting of longitudinal from transverse optical modes is missing at Γ and rough near it.

| Mode | THz | Mostly | γ xx | γ yy | γ zz | γ volume |
| --- | --- | --- | --- | --- | --- | --- |
| 4 | 0.69 | Au 40% | 1.42 | 1.33 | 2.29 | 1.68 |
| 5 | 0.70 | Br 49% | 4.26 | 2.34 | 1.90 | 2.83 |
| 6 | 0.81 | Au 42% | 0.29 | 1.03 | 3.95 | 1.76 |
| 7 | 0.93 | Au 45% | 0.76 | 0.82 | 2.49 | 1.36 |
| 8 | 1.04 | Au 74% | 0.10 | 1.58 | 1.47 | 1.05 |
| 9 | 1.10 | Br 42% | −0.09 | 0.44 | 2.75 | 1.03 |
| 10 | 1.25 | Au 53% | 1.09 | 0.81 | 2.96 | 1.62 |
| 11 | 1.26 | Au 48% | 1.64 | 0.40 | 2.44 | 1.49 |
| 12 | 1.31 | Au 70% | −0.76 | 0.56 | 2.72 | 0.84 |
| 13 | 1.42 | Br 50% | 1.61 | −0.10 | 3.31 | 1.61 |
| 14 | 1.44 | Au 44% | 0.96 | 1.38 | 2.71 | 1.68 |
| 15 | 1.45 | Au 68% | 0.19 | 0.99 | 1.71 | 0.96 |
| 16 | 1.54 | Au 41% | 0.76 | 0.90 | 1.05 | 0.90 |
| 17 | 1.61 | Br 45% | 1.05 | −0.44 | 1.53 | 0.71 |
| 18 | 1.64 | Sm 46% | 0.13 | 0.80 | 1.41 | 0.78 |
| 19 | 1.66 | Sm 45% | 0.11 | 0.68 | 1.40 | 0.73 |
| 20 | 1.68 | Au 41% | 2.40 | 0.70 | 3.46 | 2.19 |
| 21 | 1.81 | Br 59% | 0.77 | 0.56 | 0.76 | 0.70 |
| 22 | 1.83 | Au 37% | 1.24 | 1.15 | 2.34 | 1.57 |
| 23 | 1.84 | Br 56% | 1.08 | −0.40 | 1.94 | 0.87 |
| 24 | 1.91 | Sm 41% | 0.76 | 0.71 | 1.81 | 1.09 |
| 25 | 1.93 | Br 47% | 0.84 | −0.45 | 1.94 | 0.78 |
| 26 | 1.93 | Sm 45% | 0.84 | −0.45 | 1.94 | 0.78 |
| 27 | 2.00 | Au 57% | 0.77 | 0.80 | 1.99 | 1.18 |
| 28 | 2.02 | Au 64% | 1.88 | 0.91 | 1.83 | 1.54 |
| 29 | 2.05 | Br 64% | 0.76 | 0.99 | 1.85 | 1.20 |
| 30 | 2.08 | Br 48% | 1.32 | 0.81 | 2.41 | 1.51 |
| 31 | 2.16 | Br 64% | 0.93 | 1.02 | 1.74 | 1.23 |
| 32 | 2.24 | Br 75% | 0.94 | 0.73 | 1.97 | 1.21 |
| 33 | 2.25 | Br 79% | 1.55 | 0.95 | 1.28 | 1.26 |
| 34 | 2.34 | Br 88% | 1.03 | 1.05 | 1.70 | 1.26 |
| 35 | 2.42 | Br 39% | 1.32 | 0.97 | 1.27 | 1.19 |
| 36 | 2.52 | Br 70% | 1.00 | 0.23 | 2.60 | 1.28 |
| 37 | 2.59 | Br 78% | 1.35 | 3.07 | 2.12 | 2.18 |
| 38 | 2.61 | Br 65% | 1.27 | 0.66 | 1.52 | 1.15 |
| 39 | 2.65 | Br 74% | 0.60 | 1.01 | 1.75 | 1.12 |
| 40 | 2.69 | Br 98% | 1.24 | 2.37 | 2.31 | 1.97 |
| 41 | 2.72 | Br 70% | 1.02 | 1.47 | 1.49 | 1.33 |
| 42 | 2.75 | Br 82% | 1.10 | 0.59 | 4.14 | 1.94 |
| 43 | 2.81 | Br 75% | 0.93 | 1.76 | 1.66 | 1.45 |
| 44 | 2.87 | Br 66% | 1.40 | 1.49 | 0.96 | 1.28 |
| 45 | 2.93 | Br 78% | 1.06 | 0.90 | 1.85 | 1.27 |
| 46 | 2.95 | Br 56% | 1.02 | 1.04 | 1.27 | 1.11 |
| 47 | 2.97 | Br 67% | 0.62 | 1.47 | 1.34 | 1.14 |
| 48 | 3.00 | Br 79% | 1.04 | 1.75 | 1.24 | 1.34 |
| 49 | 3.03 | Br 74% | 1.19 | 0.94 | 1.80 | 1.31 |
| 50 | 3.13 | Br 57% | 0.30 | 1.85 | 0.83 | 0.99 |
| 51 | 3.15 | Br 65% | 1.02 | 1.38 | 1.19 | 1.20 |
| 52 | 3.15 | Br 77% | 1.02 | 1.38 | 1.19 | 1.20 |
| 53 | 3.17 | Br 78% | 0.95 | 1.20 | 1.34 | 1.16 |
| 54 | 3.25 | Br 84% | 0.59 | 1.09 | 0.72 | 0.80 |
| 55 | 3.29 | Br 71% | 0.44 | 0.88 | 1.00 | 0.77 |
| 56 | 3.30 | Br 78% | 1.02 | 2.29 | 0.45 | 1.25 |
| 57 | 3.34 | Br 90% | 0.61 | 1.36 | 1.73 | 1.23 |
| 58 | 3.37 | Br 84% | 0.95 | 2.27 | 0.19 | 1.14 |
| 59 | 3.39 | Br 74% | 0.71 | 1.27 | 0.47 | 0.81 |
| 60 | 3.41 | Br 63% | 0.77 | 0.73 | 1.42 | 0.97 |
| 61 | 3.50 | Br 74% | 0.43 | 1.49 | 1.08 | 1.00 |
| 62 | 3.54 | Br 87% | 0.47 | 1.63 | 0.86 | 0.98 |
| 63 | 3.55 | Br 84% | 0.56 | 1.71 | 1.36 | 1.21 |
| 64 | 3.56 | Br 89% | 0.85 | 0.58 | 0.94 | 0.79 |
| 65 | 3.63 | Br 59% | 0.70 | 1.08 | 0.78 | 0.85 |
| 66 | 3.64 | Br 65% | 1.03 | 1.35 | 0.78 | 1.05 |
| 67 | 3.69 | Br 74% | 0.80 | 1.30 | 0.93 | 1.01 |
| 68 | 3.72 | Br 73% | 0.78 | 0.93 | 0.80 | 0.84 |
| 69 | 3.75 | Br 46% | 1.33 | 0.91 | 0.81 | 1.02 |
| 70 | 3.75 | Br 67% | 0.50 | 1.93 | 1.04 | 1.16 |
| 71 | 3.83 | Br 94% | 0.69 | 1.45 | 1.75 | 1.30 |
| 72 | 3.84 | Br 60% | 0.69 | 1.45 | 1.75 | 1.30 |
| 73 | 3.85 | Br 75% | 0.65 | 1.59 | 0.78 | 1.01 |
| 74 | 3.88 | Br 75% | 0.71 | 1.72 | 0.90 | 1.11 |
| 75 | 3.92 | Br 71% | 0.50 | 1.11 | 1.65 | 1.09 |
| 76 | 3.95 | Br 68% | 0.55 | 1.18 | 0.85 | 0.86 |
| 77 | 3.98 | Br 86% | 0.53 | 0.75 | 0.60 | 0.63 |
| 78 | 4.01 | Br 90% | 0.26 | 0.71 | 1.52 | 0.83 |
| 79 | 4.04 | Br 75% | 0.88 | 1.05 | 0.81 | 0.91 |
| 80 | 4.08 | Br 71% | 0.78 | 1.19 | 1.05 | 1.01 |
| 81 | 4.16 | Br 70% | 0.71 | 1.07 | 1.30 | 1.03 |
| 82 | 4.17 | Br 85% | 0.80 | 1.02 | 1.40 | 1.07 |
| 83 | 4.21 | Br 74% | 0.88 | 1.40 | 1.31 | 1.20 |
| 84 | 4.26 | Br 79% | 0.79 | 1.29 | 1.52 | 1.20 |
| 85 | 4.31 | Br 58% | 1.22 | 0.81 | 1.22 | 1.08 |
| 86 | 4.34 | Br 78% | 0.75 | 0.77 | 1.38 | 0.97 |
| 87 | 4.38 | Br 78% | 0.74 | 1.18 | 0.98 | 0.97 |
| 88 | 4.40 | Br 64% | 0.99 | 1.34 | 0.69 | 1.01 |
| 89 | 4.43 | Br 75% | 0.64 | 1.23 | 1.00 | 0.96 |
| 90 | 4.44 | Br 71% | 0.78 | 0.50 | 0.85 | 0.71 |
| 91 | 4.47 | Br 80% | 1.11 | 1.39 | 1.15 | 1.22 |
| 92 | 4.48 | Br 74% | 0.90 | 1.01 | 1.12 | 1.01 |
| 93 | 4.53 | Br 78% | 0.78 | 1.09 | 0.95 | 0.94 |
| 94 | 4.63 | Br 59% | 1.34 | 0.75 | 0.96 | 1.02 |
| 95 | 4.69 | Br 57% | 0.90 | 1.04 | 0.56 | 0.83 |
| 96 | 4.80 | Br 54% | 0.55 | 1.90 | 1.15 | 1.20 |
| 97 | 4.85 | Br 57% | 0.84 | 1.17 | 1.20 | 1.07 |
| 98 | 4.87 | Br 45% | 1.03 | 0.93 | 0.67 | 0.88 |
| 99 | 4.95 | Br 55% | 0.60 | 1.13 | 1.28 | 1.00 |
| 100 | 5.06 | Br 67% | 0.95 | 1.22 | 0.39 | 0.85 |
| 101 | 5.10 | Br 67% | 0.87 | 1.15 | 0.93 | 0.98 |
| 102 | 5.15 | Br 67% | 0.48 | 1.43 | 0.93 | 0.95 |
| 103 | 5.21 | Br 73% | 0.57 | 0.94 | 0.25 | 0.59 |
| 104 | 5.29 | Br 55% | 0.67 | 1.10 | 0.09 | 0.62 |
| 105 | 5.32 | Sm 51% | 0.57 | 1.17 | 0.06 | 0.60 |
| 106 | 5.39 | Br 49% | 0.78 | 1.51 | 0.62 | 0.97 |
| 107 | 5.44 | Br 51% | 0.77 | 1.60 | 0.65 | 1.01 |
| 108 | 5.56 | Au 55% | 1.78 | 0.81 | 0.47 | 1.02 |

Over the whole mesh, with the branches numbered by frequency at each wave vector:

| Branch | Range (THz) | Mean γ | Its standard deviation | Heat capacity at 300 K (k) | Mostly |
| --- | --- | --- | --- | --- | --- |
| 1 | 0.16 to 0.78 | 1.28 | 0.72 | 0.999 | Au 43% |
| 2 | 0.18 to 0.87 | 1.43 | 0.68 | 0.999 | Au 43% |
| 3 | 0.28 to 0.98 | 1.76 | 0.55 | 0.999 | Au 38% |
| 4 | 0.56 to 1.04 | 1.80 | 0.51 | 0.998 | Au 42% |
| 5 | 0.62 to 1.09 | 1.82 | 0.46 | 0.998 | Au 41% |
| 6 | 0.79 to 1.12 | 1.72 | 0.47 | 0.998 | Au 40% |
| 7 | 0.93 to 1.22 | 1.63 | 0.32 | 0.998 | Au 40% |
| 8 | 1.02 to 1.28 | 1.61 | 0.38 | 0.997 | Au 36% |
| 9 | 1.09 to 1.34 | 1.62 | 0.40 | 0.997 | Au 37% |
| 10 | 1.16 to 1.38 | 1.60 | 0.39 | 0.997 | Au 38% |
| 11 | 1.25 to 1.42 | 1.45 | 0.42 | 0.996 | Au 36% |
| 12 | 1.30 to 1.46 | 1.35 | 0.35 | 0.996 | Au 35% |
| 13 | 1.33 to 1.49 | 1.33 | 0.25 | 0.996 | Au 38% |
| 14 | 1.40 to 1.55 | 1.31 | 0.26 | 0.995 | Br 36% |
| 15 | 1.45 to 1.57 | 1.29 | 0.24 | 0.995 | Au 40% |
| 16 | 1.47 to 1.62 | 1.27 | 0.23 | 0.995 | Au 38% |
| 17 | 1.56 to 1.68 | 1.16 | 0.23 | 0.995 | Br 40% |
| 18 | 1.59 to 1.71 | 1.13 | 0.31 | 0.994 | Br 41% |
| 19 | 1.63 to 1.74 | 1.18 | 0.27 | 0.994 | Br 41% |
| 20 | 1.67 to 1.78 | 1.11 | 0.31 | 0.994 | Br 44% |
| 21 | 1.71 to 1.86 | 1.01 | 0.30 | 0.993 | Br 43% |
| 22 | 1.76 to 1.89 | 1.01 | 0.24 | 0.993 | Br 42% |
| 23 | 1.81 to 1.91 | 1.08 | 0.30 | 0.993 | Br 41% |
| 24 | 1.85 to 1.95 | 1.01 | 0.21 | 0.992 | Br 45% |
| 25 | 1.90 to 2.00 | 1.11 | 0.21 | 0.992 | Br 45% |
| 26 | 1.93 to 2.04 | 1.20 | 0.25 | 0.992 | Br 42% |
| 27 | 1.97 to 2.08 | 1.31 | 0.19 | 0.991 | Br 44% |
| 28 | 1.99 to 2.12 | 1.31 | 0.16 | 0.991 | Br 45% |
| 29 | 2.02 to 2.19 | 1.24 | 0.14 | 0.991 | Br 50% |
| 30 | 2.06 to 2.23 | 1.26 | 0.12 | 0.990 | Br 56% |
| 31 | 2.12 to 2.26 | 1.28 | 0.14 | 0.990 | Br 66% |
| 32 | 2.20 to 2.30 | 1.18 | 0.14 | 0.989 | Br 66% |
| 33 | 2.24 to 2.34 | 1.22 | 0.14 | 0.989 | Br 66% |
| 34 | 2.29 to 2.41 | 1.20 | 0.17 | 0.988 | Br 65% |
| 35 | 2.35 to 2.47 | 1.27 | 0.15 | 0.988 | Br 50% |
| 36 | 2.38 to 2.55 | 1.26 | 0.16 | 0.987 | Br 63% |
| 37 | 2.41 to 2.59 | 1.25 | 0.20 | 0.987 | Br 67% |
| 38 | 2.45 to 2.63 | 1.30 | 0.19 | 0.986 | Br 69% |
| 39 | 2.47 to 2.66 | 1.40 | 0.21 | 0.986 | Br 70% |
| 40 | 2.51 to 2.71 | 1.39 | 0.24 | 0.986 | Br 68% |
| 41 | 2.55 to 2.73 | 1.39 | 0.24 | 0.985 | Br 68% |
| 42 | 2.59 to 2.81 | 1.42 | 0.24 | 0.985 | Br 69% |
| 43 | 2.65 to 2.84 | 1.36 | 0.21 | 0.984 | Br 71% |
| 44 | 2.67 to 2.88 | 1.33 | 0.24 | 0.984 | Br 70% |
| 45 | 2.73 to 2.93 | 1.31 | 0.23 | 0.983 | Br 72% |
| 46 | 2.79 to 2.96 | 1.37 | 0.22 | 0.983 | Br 73% |
| 47 | 2.85 to 2.98 | 1.32 | 0.17 | 0.982 | Br 72% |
| 48 | 2.89 to 3.03 | 1.25 | 0.15 | 0.982 | Br 70% |
| 49 | 2.94 to 3.06 | 1.29 | 0.14 | 0.981 | Br 71% |
| 50 | 2.97 to 3.13 | 1.24 | 0.15 | 0.980 | Br 74% |
| 51 | 3.03 to 3.14 | 1.20 | 0.15 | 0.980 | Br 75% |
| 52 | 3.08 to 3.17 | 1.15 | 0.16 | 0.979 | Br 77% |
| 53 | 3.13 to 3.23 | 1.14 | 0.09 | 0.979 | Br 80% |
| 54 | 3.19 to 3.30 | 1.16 | 0.15 | 0.978 | Br 75% |
| 55 | 3.24 to 3.32 | 1.11 | 0.13 | 0.977 | Br 75% |
| 56 | 3.29 to 3.37 | 1.07 | 0.11 | 0.977 | Br 76% |
| 57 | 3.31 to 3.40 | 1.14 | 0.13 | 0.976 | Br 75% |
| 58 | 3.35 to 3.44 | 1.05 | 0.16 | 0.976 | Br 71% |
| 59 | 3.39 to 3.46 | 0.96 | 0.14 | 0.975 | Br 74% |
| 60 | 3.41 to 3.50 | 0.95 | 0.12 | 0.975 | Br 72% |
| 61 | 3.47 to 3.54 | 0.94 | 0.10 | 0.974 | Br 75% |
| 62 | 3.49 to 3.58 | 0.95 | 0.12 | 0.974 | Br 79% |
| 63 | 3.53 to 3.62 | 0.97 | 0.11 | 0.973 | Br 78% |
| 64 | 3.56 to 3.64 | 0.99 | 0.10 | 0.973 | Br 79% |
| 65 | 3.58 to 3.67 | 1.01 | 0.11 | 0.972 | Br 81% |
| 66 | 3.63 to 3.71 | 1.00 | 0.10 | 0.972 | Br 80% |
| 67 | 3.65 to 3.74 | 1.02 | 0.11 | 0.971 | Br 79% |
| 68 | 3.70 to 3.78 | 1.02 | 0.11 | 0.971 | Br 78% |
| 69 | 3.73 to 3.83 | 1.02 | 0.11 | 0.970 | Br 77% |
| 70 | 3.76 to 3.85 | 1.00 | 0.13 | 0.970 | Br 76% |
| 71 | 3.80 to 3.89 | 0.98 | 0.15 | 0.969 | Br 77% |
| 72 | 3.82 to 3.92 | 0.95 | 0.17 | 0.969 | Br 76% |
| 73 | 3.84 to 3.95 | 0.98 | 0.12 | 0.968 | Br 77% |
| 74 | 3.88 to 3.99 | 0.94 | 0.15 | 0.968 | Br 78% |
| 75 | 3.90 to 4.02 | 0.99 | 0.10 | 0.967 | Br 76% |
| 76 | 3.92 to 4.03 | 0.99 | 0.12 | 0.967 | Br 78% |
| 77 | 3.95 to 4.06 | 0.98 | 0.12 | 0.966 | Br 79% |
| 78 | 3.99 to 4.09 | 1.01 | 0.12 | 0.966 | Br 77% |
| 79 | 4.02 to 4.15 | 1.02 | 0.11 | 0.965 | Br 74% |
| 80 | 4.07 to 4.17 | 1.10 | 0.08 | 0.964 | Br 75% |
| 81 | 4.11 to 4.21 | 1.13 | 0.11 | 0.964 | Br 73% |
| 82 | 4.14 to 4.25 | 1.12 | 0.10 | 0.963 | Br 71% |
| 83 | 4.16 to 4.29 | 1.10 | 0.08 | 0.963 | Br 71% |
| 84 | 4.20 to 4.33 | 1.13 | 0.10 | 0.962 | Br 74% |
| 85 | 4.24 to 4.39 | 1.09 | 0.10 | 0.961 | Br 72% |
| 86 | 4.31 to 4.40 | 1.01 | 0.11 | 0.960 | Br 68% |
| 87 | 4.34 to 4.43 | 1.02 | 0.12 | 0.960 | Br 68% |
| 88 | 4.37 to 4.47 | 1.04 | 0.12 | 0.960 | Br 70% |
| 89 | 4.39 to 4.49 | 1.02 | 0.15 | 0.959 | Br 69% |
| 90 | 4.42 to 4.52 | 1.00 | 0.13 | 0.959 | Br 68% |
| 91 | 4.44 to 4.58 | 0.97 | 0.09 | 0.958 | Br 64% |
| 92 | 4.47 to 4.62 | 0.90 | 0.09 | 0.957 | Br 68% |
| 93 | 4.51 to 4.64 | 0.90 | 0.08 | 0.956 | Br 68% |
| 94 | 4.55 to 4.68 | 0.91 | 0.08 | 0.956 | Br 61% |
| 95 | 4.58 to 4.73 | 0.91 | 0.07 | 0.955 | Br 60% |
| 96 | 4.64 to 4.80 | 1.01 | 0.11 | 0.954 | Br 60% |
| 97 | 4.74 to 4.86 | 1.02 | 0.18 | 0.953 | Br 62% |
| 98 | 4.77 to 4.89 | 0.95 | 0.10 | 0.952 | Br 64% |
| 99 | 4.87 to 4.98 | 0.83 | 0.08 | 0.950 | Br 57% |
| 100 | 4.91 to 5.07 | 0.90 | 0.08 | 0.949 | Br 63% |
| 101 | 4.98 to 5.16 | 0.93 | 0.13 | 0.947 | Br 59% |
| 102 | 5.04 to 5.23 | 0.80 | 0.08 | 0.946 | Br 62% |
| 103 | 5.06 to 5.29 | 0.80 | 0.08 | 0.945 | Br 61% |
| 104 | 5.15 to 5.34 | 0.82 | 0.08 | 0.944 | Br 57% |
| 105 | 5.17 to 5.40 | 0.83 | 0.09 | 0.942 | Br 56% |
| 106 | 5.22 to 5.52 | 0.84 | 0.08 | 0.941 | Br 55% |
| 107 | 5.26 to 5.55 | 0.85 | 0.10 | 0.939 | Br 53% |
| 108 | 5.55 to 5.63 | 0.96 | 0.06 | 0.936 | Au 46% |

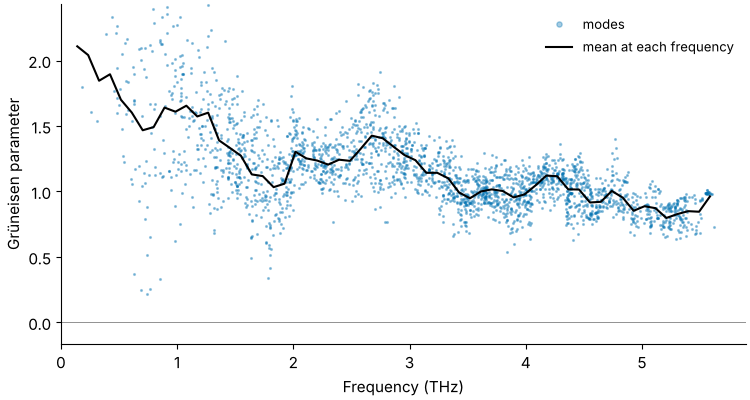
The volume Grüneisen parameters of 2,500 modes of S7 picked at random from the mesh, of which 17 lie outside the plot. A positive one softens as the crystal swells. Modes with a negative one hold 0.0% of the heat capacity at 300 K.

#### Expansion to first order

Warming at a fixed cell builds up a thermal pressure, positive in compression, whose slope with temperature is Σ c·γᵢ/V over the modes, where c is a mode's heat capacity. Letting the cell yield turns that into α = S·Σ c·γ/V. At 300 K, Cv = 2.9278 k per atom and V = 28.038 Å³ per atom, so Cv/V = 1.4417 MPa/K.

| Direction | γ, weighted by heat capacity | Thermal pressure's slope (MPa/K) | α (10⁻⁶/K) |
| --- | --- | --- | --- |
| xx | 0.946 | 1.364 | 16.99 |
| yy | 1.085 | 1.564 | 10.24 |
| zz | 1.423 | 2.051 | 30.85 |
| yz | −0.107 | −0.155 | −8.05 |
| xz | −0.045 | −0.065 | −2.81 |
| xy | 0.067 | 0.096 | 2.79 |

The first three add up to a volume coefficient of 58.1×10⁻⁶/K, and the shears are engineering strains. The tensor's principal values are 9.3, 17.0, 31.8×10⁻⁶/K. Zero-point motion alone swells the static cell by 0.41% in volume. The heat capacity at constant pressure adds T·V·α·C·α, which is 0.0635 k per atom at 300 K.

| T (K) | γ = αBV/Cv | α along a (10⁻⁶/K) | along b | along c | α volume | Volume over the static one (%) | Cp (J/(K mol of atoms)) |
| --- | --- | --- | --- | --- | --- | --- | --- |
| 30 | 1.309 | 6.30 | −0.22 | 13.21 | 18.73 | 0.433 | 6.638 |
| 40 | 1.243 | 8.58 | 1.10 | 17.64 | 26.66 | 0.456 | 9.961 |
| 50 | 1.202 | 10.39 | 2.61 | 20.95 | 33.25 | 0.486 | 12.858 |
| 75 | 1.152 | 13.27 | 5.61 | 25.87 | 44.04 | 0.584 | 17.805 |
| 100 | 1.131 | 14.76 | 7.35 | 28.24 | 49.66 | 0.702 | 20.478 |
| 125 | 1.121 | 15.58 | 8.35 | 29.49 | 52.77 | 0.830 | 21.996 |
| 150 | 1.116 | 16.08 | 8.96 | 30.23 | 54.62 | 0.965 | 22.925 |
| 200 | 1.110 | 16.60 | 9.62 | 31.00 | 56.59 | 1.243 | 23.964 |
| 250 | 1.107 | 16.86 | 9.94 | 31.37 | 57.55 | 1.529 | 24.520 |
| 300 | 1.106 | 17.00 | 10.12 | 31.57 | 58.08 | 1.818 | 24.871 |
| 350 | 1.105 | 17.09 | 10.23 | 31.70 | 58.41 | 2.109 | 25.122 |
| 400 | 1.104 | 17.15 | 10.30 | 31.78 | 58.62 | 2.402 | 25.319 |
| 450 | 1.104 | 17.19 | 10.35 | 31.84 | 58.77 | 2.696 | 25.483 |
| 500 | 1.104 | 17.21 | 10.39 | 31.88 | 58.88 | 2.990 | 25.627 |
| 600 | 1.103 | 17.25 | 10.44 | 31.93 | 59.02 | 3.579 | 25.878 |
| 700 | 1.103 | 17.27 | 10.47 | 31.96 | 59.10 | 4.170 | 26.103 |
| 800 | 1.103 | 17.29 | 10.49 | 31.98 | 59.16 | 4.761 | 26.314 |
| 900 | 1.103 | 17.30 | 10.50 | 32.00 | 59.19 | 5.353 | 26.516 |

Under 30 K the mesh is too coarse for the few modes that count. By 1000 K the strain from warming has passed 1.7% in the mean or 3% in one direction, and a theory of first order gives no value.

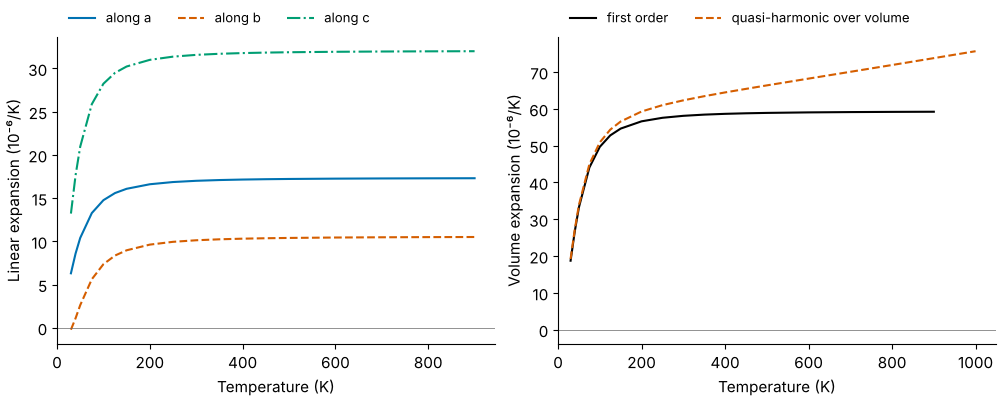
The coefficients of thermal expansion of S7, along the conventional cell's axes to first order (left) and of its volume (right). The first-order curves end before the strain from warming passes 1.7% in the mean or 3% in one direction. The quasi-harmonic curve ends where its least free energy leaves the volumes in the fit, or at 1,000 K.

#### The quasi-harmonic approximation over volume

At each of these volumes the cell's shape and the atoms were relaxed in the static potential, and the phonons were calculated again. Energies are in meV per atom, the static one being measured from the static minimum.

| Change (%) | Volume (Å³/atom) | Static energy | Static pressure (GPa) | Lowest mode (THz) | Mean (THz) | Phonons' free energy at 0 K | 300 K | 600 K | 900 K | In the fit |
| --- | --- | --- | --- | --- | --- | --- | --- | --- | --- | --- |
| −3.5 | 27.057 | 3.27 | 1.122 | 0.18 | 3.258 | 20.21 | −58.15 | −225.34 | −432.78 | yes |
| −2.0 | 27.477 | 1.02 | 0.600 | 0.17 | 3.204 | 19.88 | −59.54 | −228.08 | −436.87 | yes |
| −1.0 | 27.758 | 0.25 | 0.287 | 0.17 | 3.170 | 19.67 | −60.44 | −229.85 | −439.52 | yes |
| 0.0 | 28.038 | 0.00 | 0.000 | 0.16 | 3.137 | 19.46 | −61.33 | −231.61 | −442.14 | yes |
| 1.0 | 28.319 | 0.23 | −0.262 | 0.16 | 3.106 | 19.27 | −62.19 | −233.29 | −444.66 | yes |
| 2.0 | 28.599 | 0.91 | −0.503 | 0.16 | 3.077 | 19.09 | −63.04 | −234.96 | −447.16 | yes |
| 3.5 | 29.019 | 2.66 | −0.823 | 0.15 | 3.035 | 18.83 | −64.27 | −237.39 | −450.79 | yes |
| 5.0 | 29.440 | 5.19 | −1.099 | 0.14 | 2.997 | 18.59 | −65.42 | −239.67 | −454.21 | yes |
| 7.0 | 30.001 | 9.58 | −1.399 | 0.13 | 2.951 | 18.30 | −66.95 | −242.69 | −458.73 | yes |
| 9.5 | 30.702 | 16.35 | −1.676 | 0.11 | 2.902 | 18.00 | −68.75 | −246.25 | −464.06 | yes |

The static energy is fitted by a third-order Birch–Murnaghan curve, which gives the calculated pressures within 0.02 GPa, and the phonons' free energy by a parabola, which misses it at 300 K by at most 0.020 meV per atom. Their sum F is least at the equilibrium volume. There B = V·∂²F/∂V², α = (∂s/∂V)/B with s the entropy, and Cp = Cv + T·V·B·α².

| T (K) | Volume (Å³/atom) | B (GPa) | α volume (10⁻⁶/K) | The same to first order | Cp (J/(K mol of atoms)) |
| --- | --- | --- | --- | --- | --- |
| 0 | 28.1503 | 27.1 | 0.0 | 0.0 | 0.000 |
| 50 | 28.1722 | 26.9 | 33.9 | 33.3 | 12.919 |
| 75 | 28.1995 | 26.7 | 44.9 | 44.0 | 17.855 |
| 100 | 28.2341 | 26.5 | 50.9 | 49.7 | 20.515 |
| 125 | 28.2715 | 26.2 | 54.3 | 52.8 | 22.021 |
| 150 | 28.3107 | 26.0 | 56.5 | 54.6 | 22.941 |
| 200 | 28.3927 | 25.5 | 59.3 | 56.6 | 23.965 |
| 250 | 28.4783 | 25.1 | 61.0 | 57.5 | 24.511 |
| 300 | 28.5658 | 24.6 | 62.3 | 58.1 | 24.856 |
| 350 | 28.6560 | 24.1 | 63.4 | 58.4 | 25.103 |
| 400 | 28.7481 | 23.6 | 64.4 | 58.6 | 25.297 |
| 450 | 28.8410 | 23.2 | 65.4 | 58.8 | 25.461 |
| 500 | 28.9367 | 22.7 | 66.4 | 58.9 | 25.607 |
| 600 | 29.1317 | 21.8 | 68.2 | 59.0 | 25.867 |
| 700 | 29.3340 | 20.9 | 70.0 | 59.1 | 26.106 |
| 800 | 29.5427 | 20.0 | 71.9 | 59.2 | 26.335 |
| 900 | 29.7586 | 19.1 | 73.8 | 59.2 | 26.561 |
| 1000 | 29.9819 | 18.3 | 75.6 | none | 26.785 |

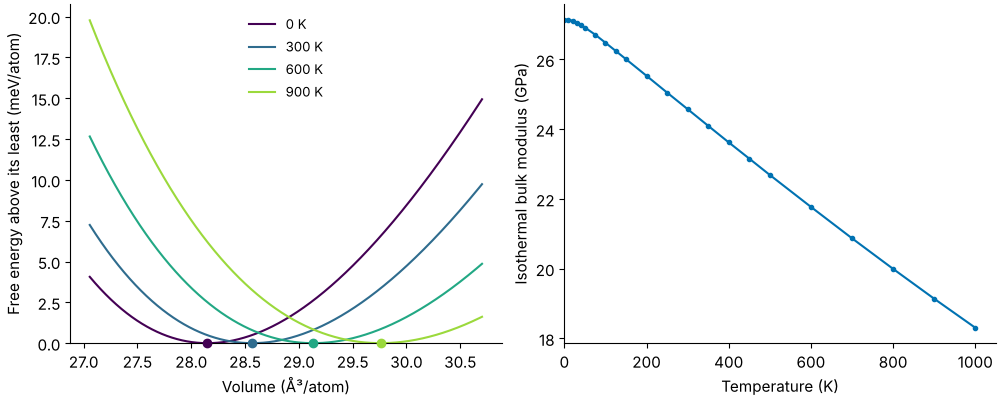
The fitted quasi-harmonic free energy of S7 against volume, each curve measured from its own lowest value, with a dot on each minimum that lies inside the range (left). The bulk modulus is the curvature at the minimum (right).

#### Error bars

The first-order calculation was repeated with a supercell of 684 atoms, a mesh of 8×6×4 and strains of ±1.0%. Its lowest mode is 0.20 THz. At 300 K the two runs give the following.

| Run | α along a (10⁻⁶/K) | along b | along c | α volume | γ = αBV/Cv | Static B (GPa) | Cp (J/(K mol of atoms)) | Entropy (J/(K mol of atoms)) |
| --- | --- | --- | --- | --- | --- | --- | --- | --- |
| Main | 17.00 | 10.12 | 31.57 | 58.08 | 1.11 | 27.45 | 24.87 | 45.28 |
| Repeated | 16.80 | 10.46 | 31.27 | 57.94 | 1.10 | 27.48 | 24.87 | 45.28 |

The fit over volume was repeated without an outer volume.

| Fit | B (GPa) | α volume (10⁻⁶/K) |
| --- | --- | --- |
| All volumes | 24.57 | 62.29 |
| Without the smallest | 24.65 | 62.05 |
| Without the largest | 24.67 | 61.98 |

| Value | Source | Arithmetic | Change |
| --- | --- | --- | --- |
| Volume expansion, first order (10⁻⁶/K) | supercell, mesh and strain | 57.94 − 58.08 | −0.14 |
| Volume expansion, first order (10⁻⁶/K) | the two theories | 62.29 − 58.08 | 4.21 |
| Volume expansion, quasi-harmonic over volume (10⁻⁶/K) | the two theories | 58.08 − 62.29 | −4.21 |
| Volume expansion, quasi-harmonic over volume (10⁻⁶/K) | the fit's range | 61.98 − 62.29 | −0.31 |
| Grüneisen parameter, αBV/Cv | supercell, mesh and strain | 1.10 − 1.11 | −0.01 |
| Grüneisen parameter, αBV/Cv | the two theories | 4.21 × 0.0190, which is BV/Cv in 10⁶ K | 0.08 |
| Cp (J/(K mol of atoms)) | supercell, mesh and strain | 24.87 − 24.87 | 0.00 |
| Cp (J/(K mol of atoms)) | the expansion's bar | 2 × 4.21/58.08 × 0.53, which is Cp − Cv | 0.08 |
| Vibrational entropy (J/(K mol of atoms)) | supercell, mesh and strain | 45.28 − 45.28 | 0.00 |
| Static bulk modulus (GPa) | supercell, mesh and strain | 27.48 − 27.45 | 0.03 |
| Bulk modulus, quasi-harmonic over volume (GPa) | the fit's range | 24.67 − 24.57 | 0.10 |

A value's bar is the root of the sum of the squares of its changes, and at least one in the last place that is printed.

### The polymorph's values

| At 300 K | Value | Error bar | The bar covers |
| --- | --- | --- | --- |
| Volume expansion, first order (10⁻⁶/K) | 58.1 | ±4.2 | supercell, mesh and strain; the two theories |
| Volume expansion, quasi-harmonic over volume (10⁻⁶/K) | 62.3 | ±4.2 | the two theories; the fit's range |
| Grüneisen parameter, αBV/Cv | 1.11 | ±0.08 | supercell, mesh and strain; the two theories |
| Cp (J/(K mol of atoms)) | 24.87 | ±0.08 | supercell, mesh and strain; the expansion's bar |
| Vibrational entropy (J/(K mol of atoms)) | 45.28 | ±0.01 | supercell, mesh and strain |
| Static bulk modulus (GPa) | 27.5 | ±0.1 | supercell, mesh and strain |
| Bulk modulus, quasi-harmonic over volume (GPa) | 24.6 | ±0.1 | the fit's range |
| Cp (J/(g K)) | 0.216 | ±0.001 | supercell, mesh and strain; the expansion's bar |
| Debye temperature of the hot limit, from the mean square frequency (K) | 210 | not calculated | nothing |

The linear expansion of S7 at 300 K, to first order and in 10⁻⁶/K, is:

| Run | Along a | Along b | Along c | Least principal value | Middle | Greatest |
| --- | --- | --- | --- | --- | --- | --- |
| Main | 17.0 | 10.1 | 31.6 | 9.3 | 17.0 | 31.8 |
| Repeated with other settings | 16.8 | 10.5 | 31.3 | 9.7 | 16.8 | 31.5 |

As a test, six supercells were drawn from the harmonic phonons' own distribution of displacements, with zero-point motion. This is the rms force that the harmonic constants miss in them, as a share of the whole, at the first of 100, 300 and 600 K where it passes 40%. The test's supercell is smaller than the phonons', and has harmonic constants of its own. A large share need not shift an element's mean frequency much.

| T (K) | All atoms of S7 | Br | Sm | Au |
| --- | --- | --- | --- | --- |
| 600 | 42% | 39% | 42% | 47% |

No bar covers anharmonicity beyond the quasi-harmonic level or the functional's error. The potential has no spins, so magnetic order, its heat capacity and its coupling to the lattice are left out. In S7 42% of the rms force at 600 K isn't harmonic, so its values at that temperature and above are rough. No separate long-range electric term is added to the phonons, so the splitting of longitudinal from transverse optical modes is missing at Γ and rough near it. Values above room temperature assume that the phase survives. The electrons' heat capacity is left out.

## Thermal conductivity of the lattice of polymorph S7

The phonons here are calculated in the learned interatomic potential that was used for the structure search.

Phonons carry heat in two ways. Each mode travels as a particle until it is scattered, which gives κ = Σ c·v·v·τ/V from its heat capacity c, group velocity v and lifetime τ. Where branches lie closer together than their widths, heat also passes between them like a wave. That second part, the coherence, comes from the terms of the Green–Kubo formula that join two different branches at one wave vector, each weighted by a Lorentzian of their difference in frequency with the sum of their widths. It is negligible in simple crystals, but its share grows with temperature, and it can dominate in large or soft cells. Both need the modes' widths, and so the cubic part of the energy.

### Polymorph S7

The structure (36 atoms in the primitive cell) is at rest in the potential, and its harmonic constants come from a supercell of 1404 atoms.

#### How anharmonic it is

Six supercells were drawn at each temperature from the harmonic phonons' own distribution of displacements, with zero-point motion and without modes under 0.3 THz. The measure is the rms of the force that the harmonic constants miss, over the rms of the whole force. The test's supercell is smaller than the phonons', and has harmonic constants of its own. Perturbation theory is taken here to be rough where that passes 0.4.

| T (K) | All atoms | Br | Sm | Au |
| --- | --- | --- | --- | --- |
| 100 | 0.176 | 0.158 | 0.167 | 0.228 |
| 300 | 0.297 | 0.272 | 0.312 | 0.326 |
| 600 | 0.415 | 0.388 | 0.420 | 0.472 |

#### Third-order force constants

Each atom of the primitive cell was moved by ±0.03 Å along each axis, together with each atom within 6.42 Å of it, in a supercell of 144 atoms. That took 50,328 supercells. From the force F on a third atom, Φ = −[F(+,+) − F(+,−) − F(−,+) + F(−,−)]/(4h²), where h is the step. The constants were kept for the 26,442 ordered sets of three atoms, the first in the primitive cell, that all lie within that range of one another. They should not depend on the order of the three, and averaging over the orders changed them by 1.30%. They should also sum to zero over any one atom, since moving the whole crystal costs nothing. The cut-off breaks that rule slightly, and restoring it changed them by 1.61%.

#### Widths

A mode decays into two others, or merges with one, at a rate given by the golden rule, and its width is that rate over 2π. The sum runs over a mesh of 147 wave vectors, of which 74 are distinct, with tetrahedra for the conservation of energy. Natural isotopes add a width that doesn't depend on temperature. Widths here are full widths in THz, and a lifetime is τ = 1/(2π × width). These are the optical modes at Γ. The rule fails for a mode that is wider than its frequency, and overstates the isotopes' width in a flat branch. No separate long-range electric term is added to the phonons, so the splitting of longitudinal from transverse optical modes is missing at Γ and rough near it.

| Mode | THz | Width at 100 K | 300 K | 600 K | From isotopes | Lifetime at 300 K (ps) |
| --- | --- | --- | --- | --- | --- | --- |
| 4 | 0.69 | 0.0032 | 0.0107 | 0.0217 | 0.0000 | 14.8 |
| 5 | 0.70 | 0.0070 | 0.0232 | 0.0469 | 0.0000 | 6.85 |
| 6 | 0.81 | 0.0161 | 0.0527 | 0.1064 | 0.0000 | 3.02 |
| 7 | 0.93 | 0.0076 | 0.0257 | 0.0520 | 0.0000 | 6.19 |
| 8 | 1.04 | 0.0163 | 0.0532 | 0.1072 | 0.0000 | 2.99 |
| 9 | 1.10 | 0.0109 | 0.0361 | 0.0729 | 0.0001 | 4.40 |
| 10 | 1.25 | 0.0148 | 0.0492 | 0.0994 | 0.0001 | 3.23 |
| 11 | 1.26 | 0.0182 | 0.0604 | 0.1221 | 0.0001 | 2.63 |
| 12 | 1.31 | 0.0191 | 0.0619 | 0.1248 | 0.0000 | 2.57 |
| 13 | 1.42 | 0.0199 | 0.0652 | 0.1315 | 0.0002 | 2.43 |
| 14 | 1.44 | 0.0177 | 0.0591 | 0.1195 | 0.0001 | 2.69 |
| 15 | 1.45 | 0.0188 | 0.0618 | 0.1246 | 0.0001 | 2.57 |
| 16 | 1.54 | 0.0148 | 0.0495 | 0.1001 | 0.0001 | 3.20 |
| 17 | 1.61 | 0.0160 | 0.0549 | 0.1112 | 0.0003 | 2.89 |
| 18 | 1.64 | 0.0100 | 0.0340 | 0.0689 | 0.0006 | 4.60 |
| 19 | 1.66 | 0.0121 | 0.0409 | 0.0827 | 0.0008 | 3.82 |
| 20 | 1.68 | 0.0258 | 0.0840 | 0.1694 | 0.0002 | 1.89 |
| 21 | 1.81 | 0.0172 | 0.0570 | 0.1151 | 0.0004 | 2.77 |
| 22 | 1.83 | 0.0218 | 0.0710 | 0.1431 | 0.0002 | 2.24 |
| 23 | 1.84 | 0.0207 | 0.0682 | 0.1376 | 0.0004 | 2.32 |
| 24 | 1.91 | 0.0198 | 0.0643 | 0.1297 | 0.0006 | 2.45 |
| 25 | 1.93 | 0.0229 | 0.0768 | 0.1554 | 0.0009 | 2.05 |
| 26 | 1.93 | 0.0267 | 0.0878 | 0.1771 | 0.0009 | 1.79 |
| 27 | 2.00 | 0.0298 | 0.0991 | 0.2003 | 0.0002 | 1.60 |
| 28 | 2.02 | 0.0366 | 0.1173 | 0.2362 | 0.0002 | 1.35 |
| 29 | 2.05 | 0.0186 | 0.0624 | 0.1261 | 0.0010 | 2.51 |
| 30 | 2.08 | 0.0228 | 0.0731 | 0.1472 | 0.0008 | 2.15 |
| 31 | 2.16 | 0.0171 | 0.0569 | 0.1151 | 0.0006 | 2.77 |
| 32 | 2.24 | 0.0190 | 0.0609 | 0.1227 | 0.0018 | 2.54 |
| 33 | 2.25 | 0.0199 | 0.0657 | 0.1326 | 0.0011 | 2.38 |
| 34 | 2.34 | 0.0158 | 0.0506 | 0.1019 | 0.0018 | 3.04 |
| 35 | 2.42 | 0.0468 | 0.1475 | 0.2965 | 0.0008 | 1.07 |
| 36 | 2.52 | 0.0330 | 0.1037 | 0.2083 | 0.0012 | 1.52 |
| 37 | 2.59 | 0.0323 | 0.1031 | 0.2075 | 0.0007 | 1.53 |
| 38 | 2.61 | 0.0365 | 0.1164 | 0.2342 | 0.0007 | 1.36 |
| 39 | 2.65 | 0.0256 | 0.0815 | 0.1639 | 0.0010 | 1.93 |
| 40 | 2.69 | 0.0200 | 0.0673 | 0.1363 | 0.0010 | 2.33 |
| 41 | 2.72 | 0.0287 | 0.0929 | 0.1872 | 0.0007 | 1.70 |
| 42 | 2.75 | 0.0355 | 0.1116 | 0.2243 | 0.0013 | 1.41 |
| 43 | 2.81 | 0.0245 | 0.0797 | 0.1608 | 0.0008 | 1.98 |
| 44 | 2.87 | 0.0244 | 0.0764 | 0.1534 | 0.0007 | 2.07 |
| 45 | 2.93 | 0.0287 | 0.0887 | 0.1780 | 0.0012 | 1.77 |
| 46 | 2.95 | 0.0292 | 0.0895 | 0.1796 | 0.0010 | 1.76 |
| 47 | 2.97 | 0.0358 | 0.1117 | 0.2242 | 0.0012 | 1.41 |
| 48 | 3.00 | 0.0328 | 0.1019 | 0.2045 | 0.0011 | 1.55 |
| 49 | 3.03 | 0.0356 | 0.1103 | 0.2214 | 0.0010 | 1.43 |
| 50 | 3.13 | 0.0376 | 0.1152 | 0.2310 | 0.0005 | 1.38 |
| 51 | 3.15 | 0.0352 | 0.1084 | 0.2174 | 0.0007 | 1.46 |
| 52 | 3.15 | 0.0381 | 0.1171 | 0.2348 | 0.0007 | 1.35 |
| 53 | 3.17 | 0.0292 | 0.0909 | 0.1825 | 0.0019 | 1.72 |
| 54 | 3.25 | 0.0203 | 0.0643 | 0.1293 | 0.0008 | 2.44 |
| 55 | 3.29 | 0.0346 | 0.1060 | 0.2125 | 0.0015 | 1.48 |
| 56 | 3.30 | 0.0306 | 0.0942 | 0.1889 | 0.0018 | 1.66 |
| 57 | 3.34 | 0.0257 | 0.0804 | 0.1614 | 0.0032 | 1.91 |
| 58 | 3.37 | 0.0339 | 0.1037 | 0.2079 | 0.0014 | 1.51 |
| 59 | 3.39 | 0.0310 | 0.0937 | 0.1875 | 0.0011 | 1.68 |
| 60 | 3.41 | 0.0434 | 0.1311 | 0.2624 | 0.0020 | 1.20 |
| 61 | 3.50 | 0.0356 | 0.1083 | 0.2169 | 0.0012 | 1.45 |
| 62 | 3.54 | 0.0352 | 0.1070 | 0.2143 | 0.0012 | 1.47 |
| 63 | 3.55 | 0.0347 | 0.1046 | 0.2093 | 0.0012 | 1.50 |
| 64 | 3.56 | 0.0340 | 0.1018 | 0.2036 | 0.0017 | 1.54 |
| 65 | 3.63 | 0.0397 | 0.1186 | 0.2373 | 0.0010 | 1.33 |
| 66 | 3.64 | 0.0642 | 0.1887 | 0.3767 | 0.0012 | 0.838 |
| 67 | 3.69 | 0.0290 | 0.0873 | 0.1746 | 0.0016 | 1.79 |
| 68 | 3.72 | 0.0327 | 0.0982 | 0.1966 | 0.0020 | 1.59 |
| 69 | 3.75 | 0.0844 | 0.2443 | 0.4869 | 0.0012 | 0.648 |
| 70 | 3.75 | 0.0426 | 0.1248 | 0.2490 | 0.0010 | 1.27 |
| 71 | 3.83 | 0.0339 | 0.0994 | 0.1984 | 0.0017 | 1.57 |
| 72 | 3.84 | 0.0243 | 0.0721 | 0.1440 | 0.0019 | 2.15 |
| 73 | 3.85 | 0.0257 | 0.0766 | 0.1532 | 0.0018 | 2.03 |
| 74 | 3.88 | 0.0365 | 0.1074 | 0.2144 | 0.0015 | 1.46 |
| 75 | 3.92 | 0.0349 | 0.1026 | 0.2049 | 0.0018 | 1.52 |
| 76 | 3.95 | 0.0312 | 0.0918 | 0.1833 | 0.0018 | 1.70 |
| 77 | 3.98 | 0.0265 | 0.0775 | 0.1546 | 0.0021 | 2.00 |
| 78 | 4.01 | 0.0357 | 0.1040 | 0.2074 | 0.0048 | 1.46 |
| 79 | 4.04 | 0.0312 | 0.0921 | 0.1840 | 0.0032 | 1.67 |
| 80 | 4.08 | 0.0315 | 0.0923 | 0.1841 | 0.0006 | 1.71 |
| 81 | 4.16 | 0.0464 | 0.1334 | 0.2658 | 0.0012 | 1.18 |
| 82 | 4.17 | 0.0435 | 0.1252 | 0.2494 | 0.0014 | 1.26 |
| 83 | 4.21 | 0.0312 | 0.0903 | 0.1800 | 0.0021 | 1.72 |
| 84 | 4.26 | 0.0303 | 0.0877 | 0.1747 | 0.0023 | 1.77 |
| 85 | 4.31 | 0.0573 | 0.1643 | 0.3273 | 0.0017 | 0.958 |
| 86 | 4.34 | 0.0422 | 0.1208 | 0.2405 | 0.0016 | 1.30 |
| 87 | 4.38 | 0.0280 | 0.0802 | 0.1596 | 0.0039 | 1.89 |
| 88 | 4.40 | 0.0385 | 0.1112 | 0.2217 | 0.0031 | 1.39 |
| 89 | 4.43 | 0.0278 | 0.0797 | 0.1587 | 0.0023 | 1.94 |
| 90 | 4.44 | 0.0480 | 0.1355 | 0.2695 | 0.0028 | 1.15 |
| 91 | 4.47 | 0.0426 | 0.1211 | 0.2409 | 0.0021 | 1.29 |
| 92 | 4.48 | 0.0381 | 0.1082 | 0.2153 | 0.0020 | 1.44 |
| 93 | 4.53 | 0.0336 | 0.0950 | 0.1889 | 0.0033 | 1.62 |
| 94 | 4.63 | 0.0646 | 0.1811 | 0.3599 | 0.0026 | 0.866 |
| 95 | 4.69 | 0.0547 | 0.1537 | 0.3054 | 0.0043 | 1.01 |
| 96 | 4.80 | 0.0595 | 0.1668 | 0.3313 | 0.0013 | 0.947 |
| 97 | 4.85 | 0.0677 | 0.1893 | 0.3760 | 0.0039 | 0.824 |
| 98 | 4.87 | 0.0599 | 0.1672 | 0.3320 | 0.0008 | 0.947 |
| 99 | 4.95 | 0.0623 | 0.1730 | 0.3432 | 0.0086 | 0.877 |
| 100 | 5.06 | 0.0496 | 0.1375 | 0.2728 | 0.0034 | 1.13 |
| 101 | 5.10 | 0.0786 | 0.2176 | 0.4316 | 0.0030 | 0.722 |
| 102 | 5.15 | 0.0478 | 0.1320 | 0.2619 | 0.0035 | 1.17 |
| 103 | 5.21 | 0.0599 | 0.1637 | 0.3244 | 0.0069 | 0.933 |
| 104 | 5.29 | 0.0412 | 0.1134 | 0.2247 | 0.0067 | 1.33 |
| 105 | 5.32 | 0.0443 | 0.1215 | 0.2409 | 0.0060 | 1.25 |
| 106 | 5.39 | 0.0565 | 0.1539 | 0.3048 | 0.0042 | 1.01 |
| 107 | 5.44 | 0.0559 | 0.1517 | 0.3002 | 0.0057 | 1.01 |
| 108 | 5.56 | 0.0916 | 0.2499 | 0.4950 | 0.0160 | 0.599 |

Over the whole mesh at 300 K, with the branches numbered by frequency and the means weighted by heat capacity:

| Branch | Mean THz | Heat capacity (kJ/(m³ K)) | Mean speed (km/s) | Mean width (THz) | Particle conductivity (mW/(m K)) |
| --- | --- | --- | --- | --- | --- |
| 1 | 0.53 | 13.6 | 0.917 | 0.0183 | 70.2 |
| 2 | 0.65 | 13.6 | 1.023 | 0.0170 | 85.8 |
| 3 | 0.76 | 13.6 | 0.827 | 0.0244 | 43.5 |
| 4 | 0.84 | 13.7 | 0.699 | 0.0262 | 23.5 |
| 5 | 0.92 | 13.7 | 0.621 | 0.0323 | 15.2 |
| 6 | 0.99 | 13.6 | 0.456 | 0.0358 | 5.6 |
| 7 | 1.07 | 13.6 | 0.522 | 0.0422 | 6.5 |
| 8 | 1.15 | 13.6 | 0.465 | 0.0403 | 4.8 |
| 9 | 1.21 | 13.6 | 0.386 | 0.0429 | 3.2 |
| 10 | 1.26 | 13.6 | 0.421 | 0.0473 | 3.6 |
| 11 | 1.32 | 13.6 | 0.409 | 0.0468 | 3.6 |
| 12 | 1.37 | 13.6 | 0.410 | 0.0499 | 3.3 |
| 13 | 1.42 | 13.6 | 0.412 | 0.0510 | 3.0 |
| 14 | 1.47 | 13.6 | 0.385 | 0.0551 | 2.7 |
| 15 | 1.51 | 13.6 | 0.300 | 0.0568 | 1.5 |
| 16 | 1.56 | 13.6 | 0.287 | 0.0552 | 1.4 |
| 17 | 1.61 | 13.6 | 0.323 | 0.0522 | 1.8 |
| 18 | 1.65 | 13.6 | 0.309 | 0.0539 | 1.7 |
| 19 | 1.68 | 13.6 | 0.283 | 0.0557 | 1.3 |
| 20 | 1.72 | 13.6 | 0.292 | 0.0620 | 1.3 |
| 21 | 1.77 | 13.6 | 0.329 | 0.0635 | 1.4 |
| 22 | 1.82 | 13.6 | 0.325 | 0.0662 | 1.4 |
| 23 | 1.87 | 13.6 | 0.342 | 0.0722 | 1.6 |
| 24 | 1.91 | 13.6 | 0.314 | 0.0709 | 1.6 |
| 25 | 1.94 | 13.6 | 0.281 | 0.0776 | 1.2 |
| 26 | 1.98 | 13.6 | 0.211 | 0.0895 | 0.5 |
| 27 | 2.02 | 13.6 | 0.204 | 0.0895 | 0.4 |
| 28 | 2.05 | 13.6 | 0.226 | 0.0880 | 0.6 |
| 29 | 2.09 | 13.6 | 0.330 | 0.0817 | 1.3 |
| 30 | 2.15 | 13.5 | 0.318 | 0.0810 | 1.2 |
| 31 | 2.21 | 13.5 | 0.241 | 0.0743 | 0.7 |
| 32 | 2.25 | 13.5 | 0.276 | 0.0764 | 1.2 |
| 33 | 2.29 | 13.5 | 0.259 | 0.0828 | 0.9 |
| 34 | 2.33 | 13.5 | 0.203 | 0.0868 | 0.5 |
| 35 | 2.40 | 13.5 | 0.260 | 0.1083 | 0.6 |
| 36 | 2.47 | 13.5 | 0.314 | 0.0958 | 0.9 |
| 37 | 2.51 | 13.5 | 0.333 | 0.0911 | 1.2 |
| 38 | 2.55 | 13.5 | 0.316 | 0.0925 | 1.0 |
| 39 | 2.58 | 13.5 | 0.344 | 0.0903 | 1.2 |
| 40 | 2.62 | 13.5 | 0.345 | 0.0917 | 1.2 |
| 41 | 2.66 | 13.5 | 0.365 | 0.0946 | 1.3 |
| 42 | 2.70 | 13.5 | 0.349 | 0.1006 | 1.2 |
| 43 | 2.74 | 13.5 | 0.323 | 0.0918 | 1.1 |
| 44 | 2.78 | 13.5 | 0.334 | 0.0900 | 1.1 |
| 45 | 2.83 | 13.4 | 0.333 | 0.0910 | 1.0 |
| 46 | 2.87 | 13.4 | 0.275 | 0.0949 | 0.7 |
| 47 | 2.92 | 13.4 | 0.225 | 0.1088 | 0.4 |
| 48 | 2.96 | 13.4 | 0.214 | 0.1079 | 0.4 |
| 49 | 3.00 | 13.4 | 0.230 | 0.1131 | 0.5 |
| 50 | 3.05 | 13.4 | 0.247 | 0.1070 | 0.5 |
| 51 | 3.09 | 13.4 | 0.220 | 0.1135 | 0.4 |
| 52 | 3.13 | 13.4 | 0.193 | 0.1074 | 0.3 |
| 53 | 3.18 | 13.4 | 0.209 | 0.0891 | 0.4 |
| 54 | 3.24 | 13.4 | 0.229 | 0.1065 | 0.4 |
| 55 | 3.29 | 13.4 | 0.227 | 0.1080 | 0.4 |
| 56 | 3.33 | 13.4 | 0.207 | 0.1037 | 0.4 |
| 57 | 3.36 | 13.4 | 0.182 | 0.1048 | 0.3 |
| 58 | 3.40 | 13.3 | 0.211 | 0.1076 | 0.3 |
| 59 | 3.43 | 13.3 | 0.189 | 0.1036 | 0.3 |
| 60 | 3.46 | 13.3 | 0.217 | 0.1073 | 0.4 |
| 61 | 3.49 | 13.3 | 0.195 | 0.1058 | 0.3 |
| 62 | 3.53 | 13.3 | 0.257 | 0.1043 | 0.6 |
| 63 | 3.57 | 13.3 | 0.230 | 0.1104 | 0.4 |
| 64 | 3.60 | 13.3 | 0.253 | 0.1132 | 0.5 |
| 65 | 3.63 | 13.3 | 0.233 | 0.1086 | 0.4 |
| 66 | 3.67 | 13.3 | 0.242 | 0.1096 | 0.5 |
| 67 | 3.70 | 13.3 | 0.257 | 0.1066 | 0.5 |
| 68 | 3.74 | 13.3 | 0.245 | 0.1094 | 0.5 |
| 69 | 3.77 | 13.3 | 0.250 | 0.1107 | 0.5 |
| 70 | 3.80 | 13.3 | 0.220 | 0.1208 | 0.4 |
| 71 | 3.84 | 13.3 | 0.202 | 0.1103 | 0.4 |
| 72 | 3.86 | 13.3 | 0.204 | 0.1155 | 0.4 |
| 73 | 3.89 | 13.2 | 0.210 | 0.1116 | 0.3 |
| 74 | 3.92 | 13.2 | 0.228 | 0.1028 | 0.5 |
| 75 | 3.95 | 13.2 | 0.239 | 0.1037 | 0.5 |
| 76 | 3.98 | 13.2 | 0.227 | 0.1007 | 0.4 |
| 77 | 4.01 | 13.2 | 0.219 | 0.1035 | 0.4 |
| 78 | 4.04 | 13.2 | 0.200 | 0.1072 | 0.3 |
| 79 | 4.08 | 13.2 | 0.261 | 0.1094 | 0.6 |
| 80 | 4.13 | 13.2 | 0.217 | 0.1141 | 0.4 |
| 81 | 4.16 | 13.2 | 0.245 | 0.1104 | 0.5 |
| 82 | 4.20 | 13.2 | 0.237 | 0.1154 | 0.5 |
| 83 | 4.24 | 13.2 | 0.228 | 0.1144 | 0.4 |
| 84 | 4.27 | 13.2 | 0.240 | 0.1141 | 0.4 |
| 85 | 4.31 | 13.1 | 0.224 | 0.1223 | 0.4 |
| 86 | 4.36 | 13.1 | 0.169 | 0.1257 | 0.2 |
| 87 | 4.38 | 13.1 | 0.168 | 0.1330 | 0.2 |
| 88 | 4.41 | 13.1 | 0.165 | 0.1218 | 0.2 |
| 89 | 4.43 | 13.1 | 0.168 | 0.1260 | 0.2 |
| 90 | 4.46 | 13.1 | 0.204 | 0.1289 | 0.3 |
| 91 | 4.51 | 13.1 | 0.234 | 0.1429 | 0.4 |
| 92 | 4.54 | 13.1 | 0.232 | 0.1322 | 0.3 |
| 93 | 4.58 | 13.1 | 0.255 | 0.1337 | 0.4 |
| 94 | 4.62 | 13.1 | 0.296 | 0.1413 | 0.5 |
| 95 | 4.67 | 13.1 | 0.244 | 0.1403 | 0.4 |
| 96 | 4.72 | 13.0 | 0.262 | 0.1472 | 0.4 |
| 97 | 4.78 | 13.0 | 0.229 | 0.1574 | 0.3 |
| 98 | 4.84 | 13.0 | 0.285 | 0.1652 | 0.4 |
| 99 | 4.92 | 13.0 | 0.219 | 0.1672 | 0.2 |
| 100 | 4.99 | 13.0 | 0.252 | 0.1798 | 0.3 |
| 101 | 5.09 | 12.9 | 0.219 | 0.1756 | 0.3 |
| 102 | 5.13 | 12.9 | 0.293 | 0.1400 | 0.5 |
| 103 | 5.18 | 12.9 | 0.347 | 0.1546 | 0.7 |
| 104 | 5.23 | 12.9 | 0.351 | 0.1536 | 0.7 |
| 105 | 5.29 | 12.9 | 0.396 | 0.1636 | 0.8 |
| 106 | 5.36 | 12.9 | 0.461 | 0.1711 | 1.0 |
| 107 | 5.44 | 12.8 | 0.437 | 0.1773 | 0.9 |
| 108 | 5.57 | 12.8 | 0.132 | 0.2375 | 0.1 |

The heat capacity comes to 1.44 MJ/(m³ K), and the last column to 0.336 W/(m K). The mean mode moves at 0.30 km/s and has a width of 0.100 THz, against a mean spacing between branches of 5.63/108 = 0.052 THz. Weighted by the particle conductivity, the median speed is 1.05 km/s, the median lifetime 9.4 ps and the median mean free path 11 nm.

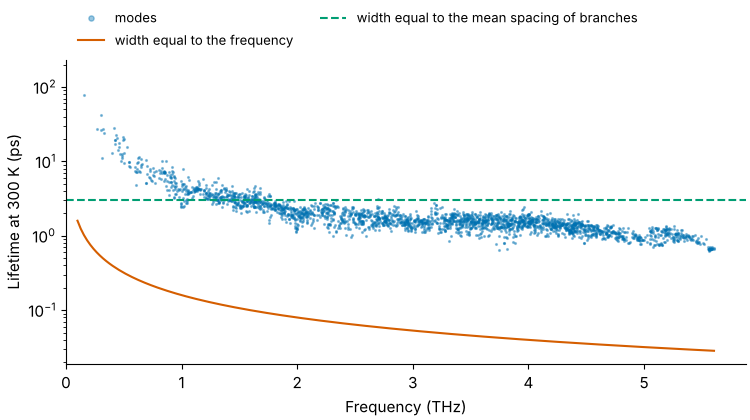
The lifetimes at 300 K of 2,500 modes of S7, picked at random from the mesh's distinct wave vectors. Modes below the dashed line overlap their neighbours, as do some above it where branches crowd. Below the solid line a mode would hardly oscillate, and none of those drawn lies there.

#### The conductivity

Conductivities are in W/(m K). x, y and z are the Cartesian axes in which the conventional cell's unit vectors are a = (1.000, 0.003, −0.001), b = (−0.058, 0.998, −0.003), c = (−0.063, −0.097, 0.993).

| T (K) | xx | yy | zz | yz | xz | xy | Mean as particles | Mean between branches | Mean in total | Width ÷ frequency, capped at 100%, mean by heat capacity |
| --- | --- | --- | --- | --- | --- | --- | --- | --- | --- | --- |
| 50 | 1.931 | 3.644 | 2.013 | −0.007 | 0.119 | −0.006 | 2.470 | 0.060 | 2.530 | 0.5% |
| 100 | 0.878 | 1.732 | 0.949 | 0.003 | 0.047 | −0.012 | 1.058 | 0.128 | 1.186 | 1.1% |
| 150 | 0.610 | 1.232 | 0.687 | 0.005 | 0.030 | −0.010 | 0.684 | 0.159 | 0.843 | 1.6% |
| 200 | 0.487 | 0.996 | 0.567 | 0.006 | 0.021 | −0.008 | 0.508 | 0.176 | 0.683 | 2.2% |
| 300 | 0.371 | 0.762 | 0.452 | 0.006 | 0.013 | −0.006 | 0.336 | 0.192 | 0.528 | 3.3% |
| 400 | 0.316 | 0.644 | 0.396 | 0.006 | 0.008 | −0.004 | 0.252 | 0.200 | 0.452 | 4.3% |
| 500 | 0.284 | 0.572 | 0.363 | 0.006 | 0.006 | −0.002 | 0.201 | 0.205 | 0.406 | 5.4% |
| 600 | 0.264 | 0.523 | 0.340 | 0.006 | 0.004 | −0.001 | 0.168 | 0.208 | 0.376 | 6.5% |
| 750 | 0.246 | 0.472 | 0.317 | 0.005 | 0.002 | 0.000 | 0.134 | 0.211 | 0.345 | 8.2% |
| 900 | 0.234 | 0.437 | 0.301 | 0.005 | 0.001 | 0.001 | 0.112 | 0.213 | 0.324 | 9.8% |

At 300 K the principal values are 0.369, 0.454 and 0.762, and the terms between branches give 36% of the mean. From 300 to 600 K the mean goes as T to the power −0.49, where particles with a classical heat capacity would give −1. The value at 50 K hangs on few modes, and is the least sure.

With the heat capacity C, the mean conductivity gives the diffusivity κ/C, which sets how fast a change of temperature spreads, and the effusivity √(κC), which sets how much heat a surface takes up.

| T (K) | κ (W/(m K)) | C (MJ/(m³ K)) | Diffusivity (mm²/s) | Effusivity (W √s/(m² K)) |
| --- | --- | --- | --- | --- |
| 100 | 1.19 | 1.20 | 0.985 | 1200 |
| 300 | 0.528 | 1.44 | 0.367 | 870 |
| 600 | 0.376 | 1.47 | 0.256 | 740 |

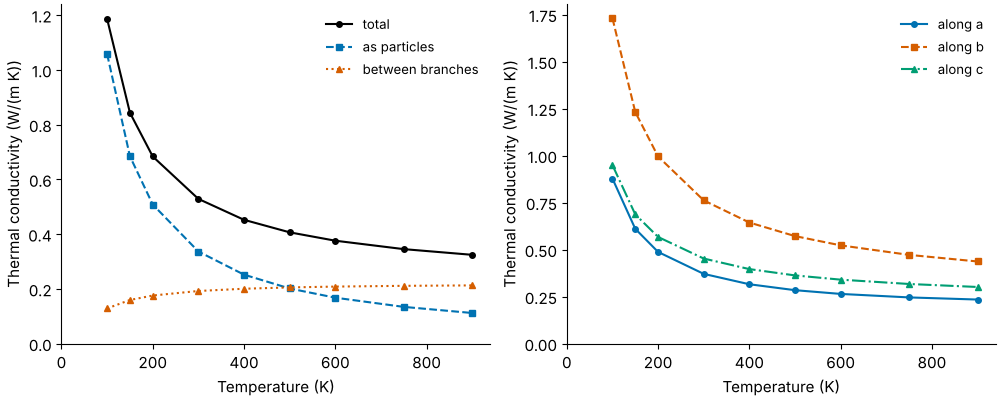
The lattice's thermal conductivity of S7, from the first run (on a mesh, with Lorentzian lines), as the mean over directions with its two parts (left), and in total along the conventional cell's axes (right).

#### Which phonons carry it

| Frequency (THz) | Particle conductivity at 300 K (mW/(m K)) |
| --- | --- |
| 0.00 to 0.28 | 28.9 |
| 0.28 to 0.56 | 109.0 |
| 0.56 to 0.84 | 87.9 |
| 0.84 to 1.13 | 24.1 |
| 1.13 to 1.41 | 19.2 |
| 1.41 to 1.69 | 12.8 |
| 1.69 to 1.97 | 9.1 |
| 1.97 to 2.25 | 4.9 |
| 2.25 to 2.53 | 5.4 |
| 2.53 to 2.82 | 7.8 |
| 2.82 to 3.10 | 3.5 |
| 3.10 to 3.38 | 2.3 |
| 3.38 to 3.66 | 3.4 |
| 3.66 to 3.94 | 3.6 |
| 3.94 to 4.22 | 3.8 |
| 4.22 to 4.51 | 2.4 |
| 4.51 to 4.79 | 2.2 |
| 4.79 to 5.07 | 1.2 |
| 5.07 to 5.35 | 3.4 |
| 5.35 to 5.63 | 1.4 |

| Mean free path up to (nm) | Share of the particle conductivity |
| --- | --- |
| 0.24 | 0.8% |
| 0.48 | 5.3% |
| 0.96 | 13.1% |
| 1.9 | 21.5% |
| 3.9 | 29.7% |
| 7.7 | 40.2% |
| 15 | 58.2% |
| 31 | 76.5% |
| 62 | 90.0% |

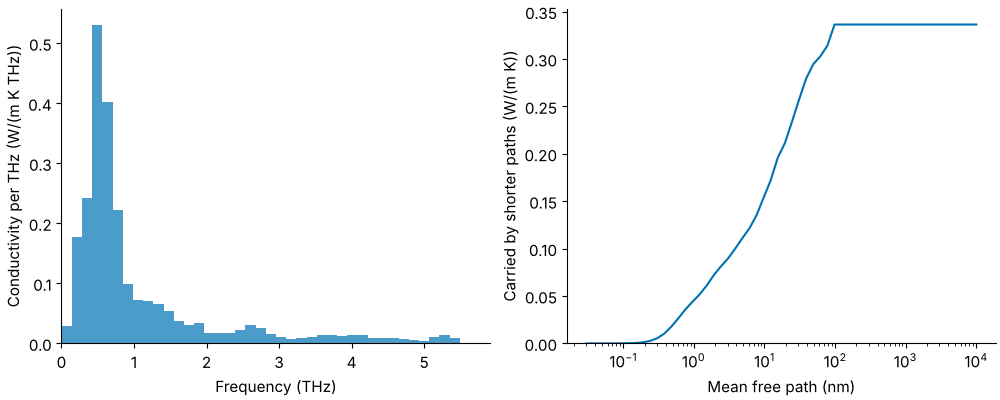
Which phonons of S7 carry the particle part of the conductivity at 300 K, by frequency (left) and accumulated over mean free path (right). Half of it comes from under 0.6 THz, and half from paths shorter than 11 nm.

Walls a distance L apart add a rate of about v/L to each mode. This is the mean conductivity with them, taking the terms between branches as unchanged, beside that of an isotopically pure crystal.

| T (K) | Large crystal | L = 10 nm | L = 30 nm | L = 100 nm | L = 1,000 nm | No isotopes |
| --- | --- | --- | --- | --- | --- | --- |
| 100 | 1.19 | 0.450 | 0.633 | 0.851 | 1.12 | 1.19 |
| 300 | 0.528 | 0.364 | 0.425 | 0.480 | 0.522 | 0.529 |
| 600 | 0.376 | 0.314 | 0.342 | 0.362 | 0.374 | 0.376 |

#### Convergence

At 300 K, as means over directions in W/(m K):

| Run | Wave vectors | Range of the constants (Å) | As particles | Between branches | Total |
| --- | --- | --- | --- | --- | --- |
| Main | 147 | 6.42 | 0.336 | 0.192 | 0.528 |
| Coarser mesh | 60 | 6.42 | 0.270 | 0.199 | 0.469 |
| Coarser mesh and shorter range | 60 | 5.27 | 0.274 | 0.198 | 0.472 |

The runs' differences give an error bar on the mean at 300 K. Where the finer mesh gives more, what a mesh misses is taken to go as its spacing.

| Source | Arithmetic | Change (W/(m K)) |
| --- | --- | --- |
| Mesh, carried on to an endless one | (0.528 − 0.469)/(∛(147/60) − 1) | 0.169 |
| Range of the constants | 0.472 − 0.469 | 0.003 |

The root of the sum of their squares is 0.169 W/(m K).

A finite mesh misses the longest sound waves, and relaxation times treat collisions that keep the crystal momentum as if they resisted the flow. Both tend to make the value too low, and leaving out four-phonon scattering and defects makes it too high.

### The polymorph's values

At 300 K the mean is 0.53 ± 0.17 W/(m K). That bar is the mean's alone, and covers the mesh and the range of the third-order constants, but those constants weren't tested against DFT for S7. It doesn't cover the harmonic supercell's size, four-phonon scattering, the shift of frequencies with temperature or defects, which may matter more.

At 300 K S7 conducts 0.371, 0.762 and 0.452 W/(m K) along its conventional axes a, b and c. Half of its particle part comes from mean free paths under 11 nm, and grains of 30 nm would bring the mean down to 0.425 W/(m K).

In S7 a coarser mesh changes the value at 300 K by −11%, so it isn't converged to better than that. This is the lattice's part alone. If it is a metal, as in the DFT that relaxed it, the electrons carry heat too and scatter the phonons, and both are left out. The potential has no spins, so magnetic order, its heat capacity and its coupling to the lattice are left out. In S7 42% of the rms force at 600 K isn't harmonic, so its values at that temperature and above are rough. No separate long-range electric term is added to the phonons, so the splitting of longitudinal from transverse optical modes is missing at Γ and rough near it. The values are for a perfect crystal, and assume that the phase survives at each temperature.



## Inelastic neutron scattering of polymorph S7

The phonons here are calculated in the learned interatomic potential that was used for the structure search.

A neutron that creates a phonon loses that phonon's energy, so the scattering at each momentum transfer Q maps the spectrum. For one mode of angular frequency ω and eigenvector e, the strength is |Σ b·exp(−Q·U·Q/2)·(Q·e)/√m|²·(n + 1)·ħ/(2ω). Σ runs over the primitive cell's N atoms, b is the natural element's coherent scattering length in pymatgen's table, U the atom's mean square displacement, m its mass and n the mode's occupation. The dynamical matrix is taken at Q with the atoms' positions in its phases, so e already holds the phase factor through which the atoms interfere. S(Q, E) is the sum of the strengths in an energy bin, averaged over the directions of Q, and divided by N and by the bin's width. Modes under 0.1 THz are left out.

### Polymorph S7

The phonons are the learned potential's, from a supercell of 1404 atoms. In each of 40 shells of Q, 0.25 1/Å thick, 100 vectors were drawn at random. The table gives S(Q, E) in thousandths of fm² per meV and atom, averaged over ranges of Q in 1/Å. Empty rows are skipped. Below the optical modes the scattering comes from few of the vectors, and is the least sure. Warming fills the low modes, but its thermal factor also weakens every one-phonon line, so the warm spectrum can lie under the cold one at high energies.

| Energy (meV) | 20 K, Q 0 to 2 | 20 K, Q 2 to 4 | 20 K, Q 4 to 6 | 20 K, Q 6 to 8 | 20 K, Q 8 to 10 | 300 K, Q 2 to 10 |
| --- | --- | --- | --- | --- | --- | --- |
| 0.0 to 0.6 | 2.0 | 9.1 | 8.7 | 21.7 | 19.1 | 100.5 |
| 0.6 to 1.2 | 4.1 | 21.8 | 68.0 | 93.7 | 429.7 | 713.2 |
| 1.2 to 1.8 | 2.5 | 46.6 | 92.4 | 155.5 | 207.0 | 622.5 |
| 1.8 to 2.4 | 2.4 | 54.3 | 99.7 | 195.6 | 370.5 | 720.7 |
| 2.4 to 3.0 | 3.6 | 50.2 | 123.1 | 196.2 | 345.6 | 638.2 |
| 3.0 to 3.6 | 4.1 | 53.6 | 141.1 | 276.3 | 357.7 | 667.1 |
| 3.6 to 4.2 | 4.7 | 55.8 | 139.6 | 254.0 | 367.9 | 587.1 |
| 4.2 to 4.8 | 3.1 | 44.3 | 107.1 | 210.9 | 319.6 | 441.2 |
| 4.8 to 5.5 | 4.5 | 58.0 | 135.5 | 250.1 | 353.0 | 477.4 |
| 5.5 to 6.1 | 4.1 | 44.9 | 117.7 | 227.8 | 345.1 | 396.7 |
| 6.1 to 6.7 | 4.6 | 49.7 | 125.3 | 223.0 | 344.2 | 377.4 |
| 6.7 to 7.3 | 5.0 | 45.9 | 132.5 | 233.4 | 328.6 | 354.8 |
| 7.3 to 7.9 | 4.0 | 38.9 | 102.3 | 176.5 | 287.3 | 264.0 |
| 7.9 to 8.5 | 5.5 | 49.7 | 129.4 | 231.8 | 373.9 | 316.4 |
| 8.5 to 9.1 | 4.2 | 32.8 | 86.8 | 174.4 | 260.9 | 208.1 |
| 9.1 to 9.7 | 5.8 | 49.1 | 120.6 | 222.0 | 342.9 | 259.4 |
| 9.7 to 10.3 | 3.4 | 25.8 | 71.6 | 131.6 | 212.7 | 153.1 |
| 10.3 to 10.9 | 5.2 | 40.6 | 104.2 | 185.7 | 270.9 | 209.7 |
| 10.9 to 11.5 | 5.6 | 45.4 | 115.6 | 215.7 | 309.4 | 230.4 |
| 11.5 to 12.1 | 4.9 | 33.7 | 92.1 | 165.0 | 241.8 | 173.4 |
| 12.1 to 12.7 | 5.3 | 36.8 | 102.7 | 167.9 | 274.3 | 181.5 |
| 12.7 to 13.3 | 5.3 | 33.3 | 83.4 | 162.0 | 222.9 | 151.8 |
| 13.3 to 13.9 | 6.3 | 35.5 | 92.2 | 168.3 | 269.8 | 162.3 |
| 13.9 to 14.5 | 6.7 | 40.4 | 107.9 | 196.8 | 298.4 | 180.3 |
| 14.5 to 15.1 | 6.5 | 40.2 | 104.5 | 189.8 | 289.0 | 171.1 |
| 15.1 to 15.7 | 6.2 | 37.1 | 97.8 | 180.1 | 279.6 | 158.1 |
| 15.7 to 16.4 | 6.8 | 42.1 | 108.7 | 204.1 | 316.3 | 173.1 |
| 16.4 to 17.0 | 6.0 | 35.1 | 87.7 | 170.3 | 249.5 | 137.1 |
| 17.0 to 17.6 | 4.6 | 29.5 | 75.0 | 141.2 | 218.9 | 115.5 |
| 17.6 to 18.2 | 5.0 | 29.1 | 78.9 | 142.5 | 215.1 | 114.3 |
| 18.2 to 18.8 | 5.2 | 28.3 | 79.0 | 139.4 | 226.0 | 113.0 |
| 18.8 to 19.4 | 3.3 | 19.1 | 51.5 | 93.8 | 142.9 | 71.9 |
| 19.4 to 20.0 | 2.7 | 16.5 | 41.2 | 73.7 | 111.2 | 57.1 |
| 20.0 to 20.6 | 1.9 | 10.7 | 28.6 | 53.1 | 85.6 | 39.8 |
| 20.6 to 21.2 | 1.9 | 11.4 | 28.5 | 53.5 | 78.6 | 37.7 |
| 21.2 to 21.8 | 2.3 | 13.2 | 36.2 | 64.3 | 91.5 | 43.8 |
| 21.8 to 22.4 | 1.5 | 7.8 | 21.7 | 40.1 | 60.3 | 27.0 |
| 22.4 to 23.0 | 1.2 | 4.4 | 14.1 | 28.4 | 45.3 | 18.7 |
| 23.0 to 23.6 | 0.7 | 2.7 | 7.0 | 15.1 | 19.3 | 9.3 |

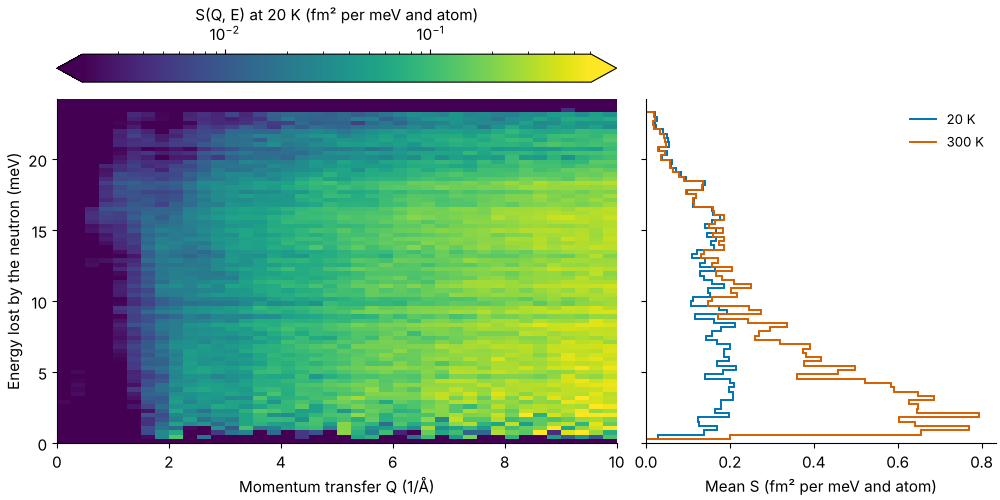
The coherent one-phonon scattering by a powder of S7 at 20 K (left, on a logarithmic scale), and its mean over Q from 2 to 10 1/Å at two temperatures (right). The speckle comes from sampling 100 vectors in each shell of Q.

These are the peaks of the mean spectrum at 20 K. A peak is a bin, 0.30 meV wide, that stands over three combined standard errors above the dip between it and any higher one. The search starts after the first bin that lies wholly above 0.1 THz, and at most the ten highest are listed.

| Energy (meV) | THz | S (fm² per meV and atom) | Standard error of S over ten batches of directions |
| --- | --- | --- | --- |
| 4.1 | 0.99 | 0.2104 | ±0.0069 |
| 5.3 | 1.28 | 0.2155 | ±0.0070 |
| 6.8 | 1.65 | 0.2012 | ±0.0074 |
| 8.3 | 2.01 | 0.2132 | ±0.0063 |
| 9.2 | 2.23 | 0.1928 | ±0.0074 |
| 11.1 | 2.67 | 0.1858 | ±0.0025 |
| 12.3 | 2.97 | 0.1633 | ±0.0033 |
| 14.4 | 3.48 | 0.1667 | ±0.0040 |
| 15.0 | 3.62 | 0.1664 | ±0.0042 |
| 15.9 | 3.84 | 0.1769 | ±0.0046 |

### Limits

As a test, six supercells were drawn from the harmonic phonons' own distribution of displacements, with zero-point motion. This is the rms force that the harmonic constants miss in them, as a share of the whole, at the first of 100, 300 and 600 K where it passes 40%. The test's supercell is smaller than the phonons', and has harmonic constants of its own. A large share need not shift an element's mean frequency much.

| T (K) | All atoms of S7 | Br | Sm | Au |
| --- | --- | --- | --- | --- |
| 600 | 42% | 39% | 42% | 47% |

The bars cover the sampling alone. Incoherent scattering, absorption, scattering by several phonons and the modes' widths are left out, as is which Q and E an instrument can reach. In S7 42% of the rms force at 600 K isn't harmonic, so its values at that temperature and above are rough. No separate long-range electric term is added to the phonons, so the splitting of longitudinal from transverse optical modes is missing at Γ and rough near it. Neutrons are strongly absorbed by natural Sm, and that absorption is left out. The potential has no spins, and magnetic scattering is left out. The scattering length of Sm is complex and depends on energy, and one real number is used for it.

## Powder patterns and thermal motion of polymorph S7

DFT here is VASP in r²SCAN+rVV10.

The phonons here are calculated in the learned interatomic potential that was used for the structure search.

A powder pattern is how a laboratory would recognise the phase. The lines' places follow from the cell by Bragg's law, λ = 2d sin θ, and their strengths from the structure factor F = Σ f·exp(−2π² g·U·g)·exp(2πi g·r), summed over the atoms. Here g is the reciprocal vector of length 1/d, r an atom's place, U its tensor of mean square displacements, and f its scattering strength. For X-rays f starts at the atomic number and falls with sin θ/λ, and for neutrons it's a fixed length, which doesn't grow with the atomic number. Both come from standard tables for neutral, natural atoms. The wavelength is set to λ = 1.5406 Å (copper Kα₁) throughout.

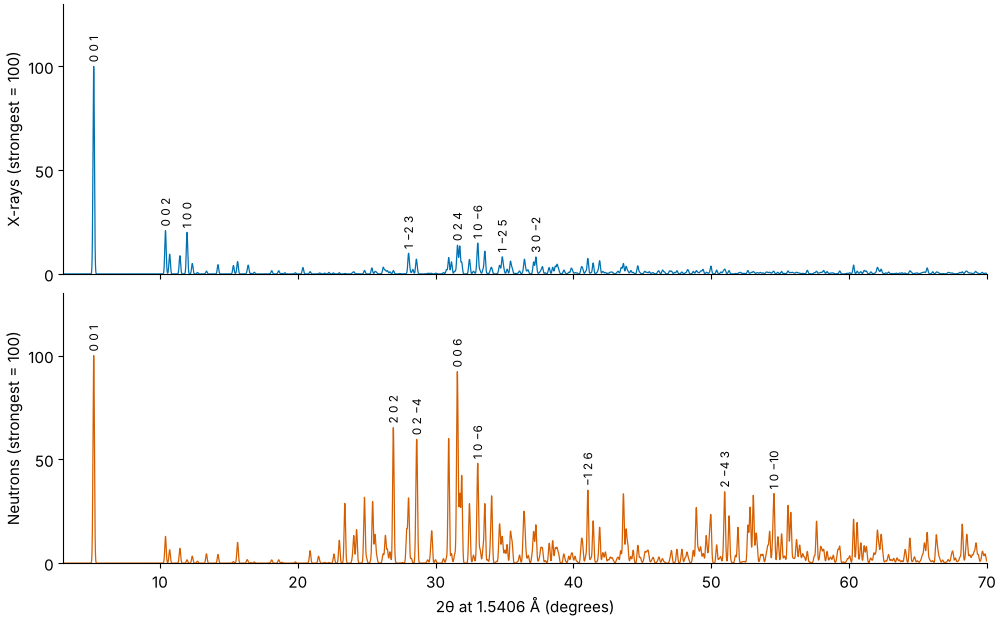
The calculated powder pattern of S7, for X-rays (top) and neutrons (bottom). Lines are given a full width of 0.12°, and some strong peaks are labelled, in the conventional cell of S7, by the reflection that adds the most at their top.

### Polymorph S7

DFT's static cell, in P-1, has a = 7.381, b = 8.282 and c = 16.938 Å, with α = 95.1°, β = 93.5° and γ = 93.5°. The thermal strain comes from the learned potential's phonons in twelve strained cells. To first order it is the elastic compliance times Σ E·γ/V, where E is a mode's energy with its zero-point part, γ its Grüneisen tensor and V the volume. At 300 K that gives 0.53%, 0.33% and 0.98% along a, b and c. The cell then has a = 7.421, b = 8.310 and c = 17.103 Å, with α = 95.2°, β = 93.6° and γ = 93.4°, which is 1.8% larger in volume. The fractional coordinates are left as DFT's.

#### Thermal motion

An atom of mass m has U = Σ E·e·e*/(m·ω²), averaged over the mesh's wave vectors and summed over the branches, where E is a mode's energy with its zero-point part and e the atom's part of its eigenvector. These come from the learned potential's harmonic phonons, on a mesh of 10×10×4. A finite mesh misses a little of the longest waves' motion. At 300 K the distinct sites have the following, in Å², with B = 8π²U for the mean.

| Element and Wyckoff letter | x | y | z | Least U | Middle | Greatest | Mean U | B |
| --- | --- | --- | --- | --- | --- | --- | --- | --- |
| Br i | 0.4182 | 0.6139 | 0.8498 | 0.0138 | 0.0185 | 0.0245 | 0.0189 | 1.50 |
| Br i | 0.1891 | 0.1405 | 0.0185 | 0.0125 | 0.0154 | 0.0207 | 0.0162 | 1.28 |
| Br i | 0.2552 | 0.5302 | 0.5237 | 0.0151 | 0.0173 | 0.0197 | 0.0174 | 1.37 |
| Br i | 0.9051 | 0.0793 | 0.8197 | 0.0114 | 0.0156 | 0.0161 | 0.0144 | 1.13 |
| Br i | 0.8074 | 0.1649 | 0.3005 | 0.0141 | 0.0163 | 0.0171 | 0.0158 | 1.25 |
| Br i | 0.8203 | 0.6794 | 0.3011 | 0.0142 | 0.0151 | 0.0166 | 0.0153 | 1.21 |
| Br i | 0.3383 | 0.6909 | 0.3268 | 0.0117 | 0.0161 | 0.0203 | 0.0160 | 1.27 |
| Br i | 0.6652 | 0.7778 | 0.6597 | 0.0148 | 0.0177 | 0.0242 | 0.0189 | 1.49 |
| Br i | 0.4180 | 0.1160 | 0.8516 | 0.0138 | 0.0183 | 0.0243 | 0.0188 | 1.48 |
| Br i | 0.9141 | 0.5870 | 0.8146 | 0.0126 | 0.0154 | 0.0155 | 0.0145 | 1.15 |
| Br i | 0.8062 | 0.3652 | 0.9806 | 0.0126 | 0.0158 | 0.0206 | 0.0164 | 1.29 |
| Sm i | 0.1618 | 0.8594 | 0.8908 | 0.0103 | 0.0140 | 0.0165 | 0.0136 | 1.07 |
| Sm i | 0.8441 | 0.6397 | 0.1118 | 0.0103 | 0.0131 | 0.0168 | 0.0134 | 1.06 |
| Sm i | 0.9493 | 0.5596 | 0.6311 | 0.0129 | 0.0149 | 0.0189 | 0.0156 | 1.23 |
| Sm i | 0.9162 | 0.0505 | 0.6422 | 0.0112 | 0.0118 | 0.0201 | 0.0144 | 1.13 |
| Au i | 0.1576 | 0.1926 | 0.5080 | 0.0115 | 0.0171 | 0.0245 | 0.0177 | 1.40 |
| Au i | 0.2017 | 0.8751 | 0.5281 | 0.0123 | 0.0149 | 0.0178 | 0.0150 | 1.18 |
| Au i | 0.5010 | 0.1050 | 0.5625 | 0.0115 | 0.0177 | 0.0255 | 0.0182 | 1.44 |

| T (K) | Mean U of Br | Mean U of Sm | Mean U of Au |
| --- | --- | --- | --- |
| 0 | 0.0023 | 0.0015 | 0.0015 |
| 100 | 0.0060 | 0.0050 | 0.0058 |
| 200 | 0.0112 | 0.0096 | 0.0114 |
| 300 | 0.0166 | 0.0142 | 0.0170 |
| 400 | 0.0220 | 0.0189 | 0.0226 |
| 600 | 0.0330 | 0.0283 | 0.0338 |
| 900 | 0.0494 | 0.0424 | 0.0507 |

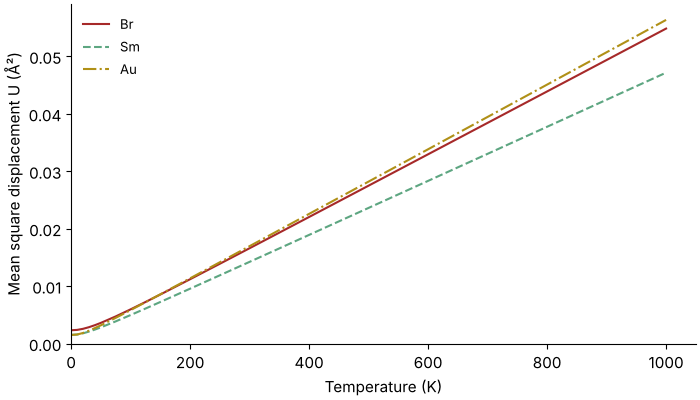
The harmonic mean square displacement along one direction in S7, averaged over directions and over each element's atoms. What remains at 0 K is zero-point motion.

#### The strongest X-ray line, worked through

For 0 0 1, d = 16.9918 Å, so 2θ = 5.20° and sin θ/λ = 0.0294 per Å. Each element's sum is over its atoms in the calculated cell of 36, and holds their phases and thermal factors.

| Element | f (electrons) | Sum, real part | Imaginary part |
| --- | --- | --- | --- |
| Br | 34.74 | 2.735 | 0.000 |
| Sm | 61.45 | 0.460 | 0.000 |
| Au | 78.60 | −5.807 | 0.000 |

Adding f times each sum gives |F| = 333.1 electrons. The line's strength is |F|² times the number of equivalent reflections, 2, times the Lorentz and polarisation factor (1 + cos²2θ)/(sin²θ·cos θ) = 970.2. Neutrons have the same form without the factor 1 + cos²2θ.

#### Lines

From 2θ = 3.1° to 70°, 378 distinct reflections reach 1% of the strongest for X-rays or for neutrons. These are the 150 strongest. Reflections that overlap are listed apart.

| h k l | d (Å) | 2θ (°) | Equivalents | X-ray F (electrons) | X-ray strength (strongest = 100) | Neutron F (fm) | Neutron strength (strongest = 100) |
| --- | --- | --- | --- | --- | --- | --- | --- |
| 0 0 1 | 16.9918 | 5.20 | 2 | 333.1 | 100.0 | 25.4 | 100.0 |
| 0 0 2 | 8.4959 | 10.40 | 2 | 305.6 | 20.9 | 18.2 | 12.9 |
| 0 1 0 | 8.2566 | 10.71 | 2 | 212.5 | 9.5 | 13.2 | 6.4 |
| 0 1 −1 | 7.7219 | 11.45 | 2 | 218.6 | 8.8 | 14.8 | 7.1 |
| 1 0 0 | 7.3900 | 11.97 | 2 | 344.7 | 20.0 | 7.3 | 1.6 |
| 0 1 1 | 7.1622 | 12.35 | 2 | 178.3 | 5.0 | 11.0 | 3.4 |
| 1 0 1 | 6.6145 | 13.38 | 2 | 101.3 | 1.4 | 13.8 | 4.5 |
| 0 1 −2 | 6.2258 | 14.21 | 2 | 193.8 | 4.5 | 14.1 | 4.2 |
| 1 0 −2 | 5.7734 | 15.33 | 2 | 200.1 | 4.1 | 6.3 | 0.7 |
| 0 0 3 | 5.6639 | 15.63 | 2 | 202.7 | 4.0 | 21.8 | 8.3 |
| 1 0 2 | 5.3972 | 16.41 | 2 | 213.6 | 4.0 | 4.2 | 0.3 |
| 0 0 4 | 4.2479 | 20.90 | 2 | 144.0 | 1.1 | 24.7 | 6.0 |
| 0 2 1 | 3.9265 | 22.63 | 2 | 2.7 | 0.0 | 22.7 | 4.4 |
| 0 2 −2 | 3.8609 | 23.02 | 2 | 114.6 | 0.6 | 36.7 | 11.0 |
| 1 0 −4 | 3.7960 | 23.42 | 2 | 77.9 | 0.3 | 60.3 | 28.8 |
| 2 0 0 | 3.6950 | 24.07 | 2 | 155.7 | 1.0 | 41.2 | 12.8 |
| 1 −2 1 | 3.6645 | 24.27 | 2 | 0.2 | 0.0 | 41.3 | 12.6 |
| −1 2 1 | 3.5863 | 24.81 | 2 | 44.4 | 0.1 | 24.1 | 4.1 |
| 0 2 2 | 3.5811 | 24.84 | 2 | 154.4 | 0.9 | 59.5 | 25.0 |
| 0 2 −3 | 3.4990 | 25.44 | 2 | 31.5 | 0.0 | 65.8 | 29.3 |
| 2 0 −2 | 3.4759 | 25.61 | 2 | 163.4 | 0.9 | 44.9 | 13.4 |
| 1 2 −2 | 3.3793 | 26.35 | 2 | 66.6 | 0.1 | 39.3 | 9.8 |
| 2 −1 1 | 3.3741 | 26.39 | 2 | 161.9 | 0.9 | 25.3 | 4.0 |
| 1 2 1 | 3.3596 | 26.51 | 2 | 216.2 | 1.5 | 31.7 | 6.3 |
| −1 2 2 | 3.3373 | 26.69 | 2 | 179.2 | 1.0 | 29.7 | 5.4 |
| 2 0 2 | 3.3072 | 26.94 | 2 | 228.8 | 1.7 | 103.8 | 65.3 |
| 2 0 −3 | 3.1956 | 27.90 | 2 | 67.0 | 0.1 | 34.3 | 6.7 |
| 0 2 3 | 3.1941 | 27.91 | 2 | 47.7 | 0.1 | 39.6 | 8.9 |
| 1 −2 3 | 3.1799 | 28.04 | 2 | 542.0 | 8.5 | 66.2 | 24.6 |
| 2 −1 2 | 3.1777 | 28.06 | 2 | 170.7 | 0.8 | 26.5 | 3.9 |
| 1 2 2 | 3.1190 | 28.60 | 2 | 453.7 | 5.7 | 71.4 | 27.5 |
| 0 2 −4 | 3.1129 | 28.65 | 2 | 288.0 | 2.3 | 88.1 | 41.8 |
| 1 0 5 | 3.0109 | 29.65 | 2 | 108.0 | 0.3 | 29.6 | 4.4 |
| 2 0 3 | 3.0027 | 29.73 | 2 | 75.1 | 0.1 | 53.2 | 14.2 |
| 2 0 −4 | 2.8867 | 30.95 | 2 | 578.9 | 7.9 | 113.5 | 60.0 |
| 1 2 −4 | 2.8686 | 31.15 | 2 | 494.4 | 5.7 | 30.6 | 4.3 |
| 0 0 6 | 2.8320 | 31.57 | 2 | 516.7 | 6.0 | 114.2 | 58.5 |
| 0 2 4 | 2.8286 | 31.61 | 2 | 622.3 | 8.7 | 94.7 | 40.2 |
| 2 −2 1 | 2.8156 | 31.76 | 2 | 773.4 | 13.3 | 85.4 | 32.3 |
| −2 2 1 | 2.8032 | 31.90 | 2 | 496.1 | 5.4 | 97.3 | 41.7 |
| 0 3 −1 | 2.7587 | 32.43 | 2 | 260.0 | 1.4 | 34.4 | 5.1 |
| 0 2 −5 | 2.7561 | 32.46 | 2 | 474.0 | 4.8 | 70.6 | 21.3 |
| 0 3 0 | 2.7522 | 32.51 | 2 | 269.5 | 1.5 | 34.1 | 4.9 |
| 2 −2 2 | 2.7119 | 33.00 | 2 | 381.9 | 3.0 | 53.6 | 11.9 |
| 1 0 −6 | 2.7066 | 33.07 | 2 | 811.0 | 13.4 | 101.4 | 42.3 |
| 0 3 −2 | 2.6948 | 33.22 | 2 | 281.7 | 1.6 | 37.4 | 5.7 |
| 0 3 1 | 2.6767 | 33.45 | 2 | 305.1 | 1.8 | 39.4 | 6.2 |
| 2 2 0 | 2.6669 | 33.58 | 2 | 743.3 | 10.9 | 84.2 | 28.4 |
| 1 −3 0 | 2.6369 | 33.97 | 2 | 250.2 | 1.2 | 37.1 | 5.4 |
| 2 2 −2 | 2.6290 | 34.08 | 2 | 332.2 | 2.1 | 86.7 | 29.3 |
| 2 0 −5 | 2.5905 | 34.60 | 2 | 230.6 | 1.0 | 32.2 | 3.9 |
| 1 0 6 | 2.5864 | 34.65 | 2 | 428.5 | 3.4 | 65.1 | 16.0 |
| 1 −2 5 | 2.5732 | 34.84 | 2 | 600.7 | 6.6 | 46.9 | 8.2 |
| 2 −2 3 | 2.5588 | 35.04 | 2 | 74.5 | 0.1 | 40.1 | 5.9 |
| 0 3 2 | 2.5479 | 35.20 | 2 | 348.6 | 2.2 | 48.1 | 8.5 |
| −2 2 3 | 2.5311 | 35.44 | 2 | 581.8 | 5.9 | 62.7 | 14.2 |
| 2 2 −3 | 2.5229 | 35.56 | 2 | 207.0 | 0.7 | 33.8 | 4.1 |
| 2 2 2 | 2.4676 | 36.38 | 2 | 211.0 | 0.7 | 62.1 | 13.3 |
| 3 0 0 | 2.4633 | 36.44 | 2 | 586.1 | 5.7 | 66.2 | 15.1 |
| 1 3 1 | 2.4583 | 36.52 | 2 | 270.9 | 1.2 | 38.6 | 5.1 |
| 2 0 5 | 2.4207 | 37.11 | 2 | 572.1 | 5.2 | 61.8 | 12.7 |
| 3 0 −2 | 2.4101 | 37.28 | 2 | 693.4 | 7.5 | 72.8 | 17.5 |
| 0 3 3 | 2.3874 | 37.65 | 2 | 317.7 | 1.5 | 45.3 | 6.6 |
| 2 2 −4 | 2.3805 | 37.76 | 2 | 368.0 | 2.1 | 34.9 | 3.9 |
| −2 2 4 | 2.3512 | 38.25 | 2 | 283.6 | 1.2 | 36.2 | 4.1 |
| 1 3 2 | 2.3503 | 38.26 | 2 | 282.2 | 1.2 | 38.2 | 4.6 |
| 1 2 −6 | 2.3365 | 38.50 | 2 | 464.8 | 3.2 | 58.8 | 10.7 |
| 3 1 −1 | 2.3260 | 38.68 | 2 | 394.7 | 2.3 | 42.2 | 5.5 |
| 3 1 0 | 2.3188 | 38.80 | 2 | 391.2 | 2.2 | 45.5 | 6.4 |
| 2 1 5 | 2.2561 | 39.93 | 2 | 343.5 | 1.6 | 37.0 | 4.0 |
| 2 2 −5 | 2.2208 | 40.59 | 2 | 376.6 | 1.8 | 47.9 | 6.5 |
| 2 −2 5 | 2.1978 | 41.03 | 2 | 341.7 | 1.5 | 38.2 | 4.1 |
| −1 2 6 | 2.1970 | 41.05 | 2 | 632.9 | 5.1 | 75.2 | 15.7 |
| 3 0 −4 | 2.1967 | 41.06 | 2 | 273.5 | 0.9 | 75.0 | 15.6 |
| 2 0 6 | 2.1774 | 41.44 | 2 | 642.1 | 5.1 | 84.1 | 19.3 |
| 2 2 4 | 2.1538 | 41.91 | 2 | 644.6 | 5.0 | 66.2 | 11.7 |
| 2 3 −2 | 2.1337 | 42.32 | 2 | 246.9 | 0.7 | 44.8 | 5.3 |
| 2 3 −3 | 2.0819 | 43.43 | 2 | 277.7 | 0.9 | 44.8 | 5.1 |
| 0 4 −1 | 2.0729 | 43.63 | 2 | 614.7 | 4.2 | 105.7 | 27.9 |
| 3 0 4 | 2.0708 | 43.68 | 2 | 160.1 | 0.3 | 40.0 | 4.0 |
| 0 4 0 | 2.0641 | 43.82 | 2 | 533.4 | 3.1 | 77.0 | 14.7 |
| 2 2 −6 | 2.0586 | 43.95 | 2 | 313.4 | 1.1 | 58.0 | 8.3 |
| 2 −3 4 | 2.0413 | 44.34 | 2 | 255.5 | 0.7 | 41.1 | 4.1 |
| 1 −4 1 | 2.0268 | 44.67 | 2 | 361.5 | 1.4 | 40.1 | 3.8 |
| 2 3 −4 | 2.0052 | 45.18 | 2 | 319.1 | 1.0 | 41.7 | 4.1 |
| −2 2 6 | 1.9949 | 45.43 | 2 | 110.0 | 0.1 | 44.2 | 4.5 |
| 2 3 −5 | 1.9117 | 47.52 | 2 | 387.1 | 1.4 | 48.9 | 5.1 |
| −1 3 6 | 1.8682 | 48.70 | 2 | 264.7 | 0.6 | 47.2 | 4.6 |
| 2 −2 7 | 1.8600 | 48.93 | 2 | 326.6 | 0.9 | 90.1 | 16.6 |
| 4 0 −1 | 1.8502 | 49.21 | 2 | 284.5 | 0.7 | 53.8 | 5.9 |
| −2 2 7 | 1.8353 | 49.63 | 2 | 176.9 | 0.3 | 75.4 | 11.3 |
| 3 −2 5 | 1.8268 | 49.88 | 2 | 181.3 | 0.3 | 76.0 | 11.4 |
| 4 0 1 | 1.8234 | 49.98 | 2 | 677.6 | 3.7 | 104.0 | 21.3 |
| 2 3 −6 | 1.8093 | 50.40 | 2 | 389.9 | 1.2 | 52.2 | 5.3 |
| 2 −4 3 | 1.7905 | 50.96 | 2 | 23.8 | 0.0 | 93.0 | 16.5 |
| 2 0 8 | 1.7896 | 50.99 | 2 | 426.9 | 1.4 | 79.8 | 12.2 |
| 4 0 2 | 1.7804 | 51.27 | 2 | 232.7 | 0.4 | 48.5 | 4.5 |
| 3 2 4 | 1.7795 | 51.30 | 2 | 257.4 | 0.5 | 96.9 | 17.7 |
| 2 2 −8 | 1.7591 | 51.94 | 2 | 109.7 | 0.1 | 96.3 | 17.2 |
| −2 4 3 | 1.7366 | 52.67 | 2 | 452.4 | 1.5 | 97.9 | 17.4 |
| 1 2 8 | 1.7318 | 52.82 | 2 | 138.0 | 0.1 | 108.4 | 21.2 |
| −3 3 4 | 1.7250 | 53.04 | 2 | 328.8 | 0.8 | 48.6 | 4.2 |
| −4 2 1 | 1.7248 | 53.05 | 2 | 177.1 | 0.2 | 114.3 | 23.4 |
| 2 4 1 | 1.7242 | 53.07 | 2 | 12.0 | 0.0 | 49.5 | 4.4 |
| 1 −2 9 | 1.7190 | 53.25 | 2 | 52.0 | 0.0 | 79.1 | 11.1 |
| 4 −2 1 | 1.7166 | 53.32 | 2 | 270.6 | 0.5 | 64.0 | 7.3 |
| 0 4 5 | 1.6939 | 54.10 | 2 | 158.5 | 0.2 | 49.1 | 4.2 |
| 2 4 −4 | 1.6896 | 54.25 | 2 | 336.9 | 0.8 | 91.2 | 14.4 |
| −1 4 5 | 1.6837 | 54.45 | 2 | 292.1 | 0.6 | 57.9 | 5.8 |
| 1 0 −10 | 1.6811 | 54.54 | 2 | 408.6 | 1.1 | 114.8 | 22.6 |
| 2 4 2 | 1.6798 | 54.59 | 2 | 111.6 | 0.1 | 86.2 | 12.7 |
| 3 0 7 | 1.6731 | 54.83 | 2 | 329.4 | 0.7 | 75.5 | 9.7 |
| 4 0 −5 | 1.6715 | 54.88 | 2 | 148.7 | 0.1 | 53.3 | 4.8 |
| −4 2 3 | 1.6652 | 55.11 | 2 | 127.6 | 0.1 | 51.1 | 4.4 |
| 2 −4 5 | 1.6649 | 55.12 | 2 | 266.1 | 0.5 | 62.2 | 6.5 |
| 0 4 −7 | 1.6523 | 55.58 | 2 | 404.3 | 1.0 | 122.6 | 25.0 |
| 4 2 −2 | 1.6467 | 55.78 | 2 | 171.9 | 0.2 | 104.8 | 18.1 |
| 2 4 −5 | 1.6355 | 56.20 | 2 | 179.7 | 0.2 | 66.5 | 7.2 |
| −3 2 7 | 1.6297 | 56.41 | 2 | 40.7 | 0.0 | 65.1 | 6.9 |
| 1 −4 7 | 1.6148 | 56.98 | 2 | 457.9 | 1.3 | 54.3 | 4.7 |
| 4 0 −6 | 1.5978 | 57.64 | 2 | 389.8 | 0.9 | 93.0 | 13.6 |
| −1 4 6 | 1.5907 | 57.93 | 2 | 308.5 | 0.6 | 61.1 | 5.8 |
| 2 0 −10 | 1.5852 | 58.15 | 2 | 419.5 | 1.0 | 51.0 | 4.0 |
| 4 0 5 | 1.5788 | 58.41 | 2 | 420.6 | 1.0 | 53.3 | 4.4 |
| −3 4 3 | 1.5594 | 59.20 | 2 | 42.4 | 0.0 | 58.1 | 5.1 |
| −4 2 5 | 1.5563 | 59.33 | 2 | 473.4 | 1.2 | 63.0 | 5.9 |
| 3 4 0 | 1.5329 | 60.33 | 2 | 675.8 | 2.4 | 97.1 | 13.8 |
| 1 4 6 | 1.5329 | 60.33 | 2 | 572.0 | 1.7 | 66.3 | 6.4 |
| 4 −2 5 | 1.5269 | 60.59 | 2 | 473.2 | 1.2 | 112.3 | 18.3 |
| 0 2 10 | 1.5210 | 60.86 | 2 | 392.3 | 0.8 | 54.3 | 4.3 |
| 4 0 −7 | 1.5208 | 60.86 | 2 | 208.0 | 0.2 | 59.9 | 5.2 |
| −1 2 10 | 1.5155 | 61.10 | 2 | 522.6 | 1.4 | 72.1 | 7.5 |
| 2 −4 7 | 1.5122 | 61.25 | 2 | 352.7 | 0.6 | 53.4 | 4.1 |
| −1 4 7 | 1.4997 | 61.81 | 2 | 159.2 | 0.1 | 57.4 | 4.6 |
| 0 2 −11 | 1.4944 | 62.06 | 2 | 679.4 | 2.3 | 99.8 | 14.0 |
| 1 0 11 | 1.4919 | 62.17 | 2 | 505.1 | 1.3 | 65.6 | 6.0 |
| 4 2 −6 | 1.4884 | 62.33 | 2 | 545.6 | 1.5 | 79.4 | 8.8 |
| 4 2 4 | 1.4864 | 62.43 | 2 | 176.0 | 0.2 | 55.5 | 4.3 |
| 3 0 −10 | 1.4453 | 64.41 | 2 | 544.4 | 1.4 | 92.6 | 11.4 |
| 4 −4 1 | 1.4209 | 65.66 | 2 | 438.6 | 0.8 | 68.3 | 6.0 |
| 2 4 6 | 1.4204 | 65.68 | 2 | 501.2 | 1.1 | 55.0 | 3.9 |
| 3 −2 9 | 1.4203 | 65.69 | 2 | 400.3 | 0.7 | 58.9 | 4.5 |
| 1 0 −12 | 1.4085 | 66.31 | 2 | 152.1 | 0.1 | 71.8 | 6.6 |
| 4 −4 2 | 1.4078 | 66.35 | 2 | 381.4 | 0.6 | 71.8 | 6.6 |
| 4 −4 3 | 1.3857 | 67.54 | 2 | 213.5 | 0.2 | 56.7 | 4.0 |
| 1 −6 1 | 1.3739 | 68.20 | 2 | 274.8 | 0.3 | 75.1 | 6.9 |
| 1 0 12 | 1.3735 | 68.22 | 2 | 407.3 | 0.7 | 96.1 | 11.3 |
| 4 2 −8 | 1.3681 | 68.53 | 2 | 251.6 | 0.3 | 72.3 | 6.4 |
| 2 −4 9 | 1.3588 | 69.07 | 2 | 175.0 | 0.1 | 59.0 | 4.2 |
| −1 6 1 | 1.3559 | 69.24 | 2 | 106.2 | 0.0 | 70.4 | 6.0 |

### Limits

As a test, six supercells were drawn from the harmonic phonons' own distribution of displacements, with zero-point motion. This is the rms force that the harmonic constants miss in them, as a share of the whole, at the first of 100, 300 and 600 K where it passes 40%. The test's supercell is smaller than the phonons', and has harmonic constants of its own. A large share need not shift an element's mean frequency much.

| T (K) | All atoms of S7 | Br | Sm | Au |
| --- | --- | --- | --- | --- |
| 600 | 42% | 39% | 42% | 47% |

Texture, absorption, anomalous scattering and diffuse scattering are left out. The neutron pattern is the nuclei's alone, with no magnetic lines. Neutrons are strongly absorbed by natural Sm, and that absorption is left out. In S7 42% of the rms force at 600 K isn't harmonic, so its values at that temperature and above are rough. No separate long-range electric term is added to the phonons, so the splitting of longitudinal from transverse optical modes is missing at Γ and rough near it.

DFT did not finish relaxing S7, so its peaks' angles, and their shifts in the learned potential's cell, are for a cell that isn't at DFT's minimum.

## Local structure and the atoms' vibrations of polymorph S7

The phonons here are calculated in the learned interatomic potential that was used for the structure search.

Total scattering and X-ray absorption fine structure see distances between atoms, blurred by vibration. Neighbours tend to move together, so the blur is less than their separate motions would give. For two atoms joined by the unit vector d, the mean square relative displacement is σ² = d·U₁·d + d·U₂·d − 2⟨(d·u₁)(d·u₂)⟩, where U is an atom's own mean square displacement and the last term is summed over all the phonons with their phases.

### Polymorph S7

The phonons are the learned potential's, from a supercell of 1404 atoms and a mesh of 10×10×4 wave vectors. Distances are those of its static structure, with no thermal expansion.

#### Near contacts

Each row is a set of contacts that symmetry makes equal, in the first shell of its two elements. Two elements are listed if their shortest distance is within 1.25 times the larger of their nearest-neighbour distances. A shell ends at the widest gap in their distances that begins within 1.35 times the shortest. σ² is in Å². The last column is the share of the two atoms' separate motion at 300 K that their moving together removes.

| Pair | Length (Å) | In the primitive cell | σ² at 20 K | σ² at 100 K | σ² at 200 K | σ² at 300 K | σ² at 450 K | σ² at 600 K | Correlation |
| --- | --- | --- | --- | --- | --- | --- | --- | --- | --- |
| Sm–Br | 2.876 | 2 | 0.0022 | 0.0029 | 0.0047 | 0.0068 | 0.0100 | 0.0132 | 79% |
| Sm–Br | 2.879 | 2 | 0.0022 | 0.0030 | 0.0049 | 0.0071 | 0.0104 | 0.0138 | 79% |
| Sm–Br | 2.899 | 2 | 0.0023 | 0.0032 | 0.0053 | 0.0077 | 0.0114 | 0.0150 | 73% |
| Sm–Br | 2.900 | 2 | 0.0023 | 0.0032 | 0.0053 | 0.0076 | 0.0113 | 0.0149 | 73% |
| Sm–Br | 2.914 | 2 | 0.0024 | 0.0034 | 0.0057 | 0.0082 | 0.0121 | 0.0161 | 73% |
| Sm–Br | 2.917 | 2 | 0.0024 | 0.0034 | 0.0057 | 0.0082 | 0.0122 | 0.0161 | 73% |
| Sm–Br | 2.926 | 2 | 0.0023 | 0.0032 | 0.0054 | 0.0078 | 0.0114 | 0.0152 | 75% |
| Sm–Br | 2.932 | 2 | 0.0024 | 0.0034 | 0.0057 | 0.0082 | 0.0121 | 0.0160 | 74% |
| Sm–Br | 2.945 | 2 | 0.0024 | 0.0034 | 0.0057 | 0.0083 | 0.0122 | 0.0162 | 69% |
| Sm–Br | 2.947 | 2 | 0.0024 | 0.0035 | 0.0059 | 0.0085 | 0.0125 | 0.0166 | 72% |
| Sm–Br | 2.949 | 2 | 0.0024 | 0.0034 | 0.0058 | 0.0084 | 0.0123 | 0.0163 | 71% |
| Sm–Br | 2.952 | 2 | 0.0024 | 0.0035 | 0.0059 | 0.0085 | 0.0125 | 0.0165 | 70% |
| Sm–Br | 2.958 | 2 | 0.0025 | 0.0035 | 0.0060 | 0.0087 | 0.0129 | 0.0170 | 72% |
| Sm–Br | 2.960 | 2 | 0.0026 | 0.0038 | 0.0064 | 0.0093 | 0.0138 | 0.0183 | 73% |
| Sm–Br | 2.961 | 2 | 0.0025 | 0.0036 | 0.0062 | 0.0089 | 0.0132 | 0.0175 | 74% |
| Sm–Br | 2.963 | 2 | 0.0024 | 0.0035 | 0.0059 | 0.0085 | 0.0125 | 0.0166 | 70% |
| Sm–Br | 2.972 | 2 | 0.0025 | 0.0036 | 0.0061 | 0.0089 | 0.0131 | 0.0174 | 68% |
| Sm–Br | 2.986 | 2 | 0.0025 | 0.0038 | 0.0065 | 0.0095 | 0.0140 | 0.0186 | 64% |
| Sm–Br | 2.988 | 2 | 0.0026 | 0.0039 | 0.0068 | 0.0099 | 0.0146 | 0.0193 | 64% |
| Sm–Br | 2.998 | 2 | 0.0026 | 0.0040 | 0.0069 | 0.0100 | 0.0148 | 0.0196 | 60% |
| Sm–Br | 3.001 | 2 | 0.0027 | 0.0041 | 0.0070 | 0.0102 | 0.0152 | 0.0201 | 66% |
| Sm–Br | 3.003 | 2 | 0.0026 | 0.0040 | 0.0070 | 0.0102 | 0.0150 | 0.0199 | 61% |
| Sm–Br | 3.006 | 2 | 0.0025 | 0.0037 | 0.0064 | 0.0093 | 0.0138 | 0.0183 | 59% |
| Sm–Br | 3.087 | 2 | 0.0031 | 0.0054 | 0.0097 | 0.0143 | 0.0212 | 0.0282 | 59% |
| Sm–Br | 3.096 | 2 | 0.0031 | 0.0055 | 0.0100 | 0.0147 | 0.0218 | 0.0289 | 58% |
| Sm–Br | 3.140 | 2 | 0.0034 | 0.0062 | 0.0112 | 0.0165 | 0.0245 | 0.0326 | 40% |
| Sm–Br | 3.166 | 2 | 0.0037 | 0.0074 | 0.0137 | 0.0203 | 0.0302 | 0.0402 | 34% |
| Sm–Br | 3.186 | 2 | 0.0036 | 0.0071 | 0.0130 | 0.0192 | 0.0286 | 0.0381 | 33% |
| Au–Br | 2.573 | 2 | 0.0019 | 0.0026 | 0.0042 | 0.0060 | 0.0088 | 0.0116 | 75% |
| Au–Br | 2.793 | 2 | 0.0029 | 0.0052 | 0.0095 | 0.0139 | 0.0206 | 0.0274 | 54% |
| Au–Br | 2.940 | 2 | 0.0035 | 0.0074 | 0.0138 | 0.0204 | 0.0304 | 0.0405 | 36% |
| Au–Br | 2.985 | 2 | 0.0031 | 0.0059 | 0.0109 | 0.0160 | 0.0239 | 0.0317 | 48% |
| Au–Br | 3.162 | 2 | 0.0038 | 0.0083 | 0.0156 | 0.0231 | 0.0344 | 0.0457 | 45% |
| Au–Br | 3.274 | 2 | 0.0038 | 0.0087 | 0.0164 | 0.0242 | 0.0362 | 0.0481 | 33% |
| Sm–Au | 3.036 | 2 | 0.0021 | 0.0039 | 0.0071 | 0.0105 | 0.0157 | 0.0208 | 61% |
| Sm–Au | 3.067 | 2 | 0.0022 | 0.0046 | 0.0085 | 0.0126 | 0.0188 | 0.0250 | 60% |
| Sm–Au | 3.140 | 2 | 0.0024 | 0.0053 | 0.0099 | 0.0147 | 0.0219 | 0.0291 | 55% |
| Sm–Au | 3.151 | 2 | 0.0024 | 0.0052 | 0.0097 | 0.0144 | 0.0214 | 0.0285 | 54% |
| Sm–Au | 3.251 | 2 | 0.0028 | 0.0068 | 0.0129 | 0.0192 | 0.0286 | 0.0381 | 37% |
| Sm–Au | 3.477 | 2 | 0.0033 | 0.0092 | 0.0177 | 0.0264 | 0.0395 | 0.0526 | 24% |
| Sm–Au | 3.750 | 2 | 0.0047 | 0.0156 | 0.0305 | 0.0455 | 0.0681 | 0.0907 | −11% |
| Sm–Au | 3.756 | 2 | 0.0031 | 0.0082 | 0.0157 | 0.0233 | 0.0348 | 0.0464 | 17% |
| Au–Au | 2.628 | 1 | 0.0013 | 0.0020 | 0.0034 | 0.0049 | 0.0072 | 0.0095 | 84% |
| Au–Au | 2.673 | 2 | 0.0013 | 0.0018 | 0.0031 | 0.0044 | 0.0065 | 0.0086 | 82% |
| Au–Au | 2.749 | 2 | 0.0017 | 0.0032 | 0.0058 | 0.0085 | 0.0127 | 0.0169 | 68% |
| Au–Au | 2.765 | 2 | 0.0016 | 0.0028 | 0.0050 | 0.0074 | 0.0109 | 0.0145 | 78% |
| Au–Au | 2.768 | 2 | 0.0017 | 0.0030 | 0.0054 | 0.0080 | 0.0118 | 0.0157 | 76% |
| Au–Au | 2.801 | 2 | 0.0019 | 0.0037 | 0.0068 | 0.0101 | 0.0150 | 0.0200 | 70% |

Where a shell is narrow, a measurement sees its thermal σ² and the static variance of its lengths added together. By kind, and split at any gap of over 0.2 Å, these are:

| Pair | Contacts in the primitive cell | Mean length (Å) | Static variance (Å²) | Thermal σ² at 20 K (Å²) | At 300 K | Range of lengths (Å) | Range of σ² at 300 K |
| --- | --- | --- | --- | --- | --- | --- | --- |
| Sm–Br | 56 | 2.982 | 0.0065 | 0.0026 | 0.0101 | 2.876 to 3.186 | 0.0068 to 0.0203 |
| Au–Br from 2.57 Å | 2 | 2.573 | 0.0000 | 0.0019 | 0.0060 | 2.573 to 2.573 | 0.0060 to 0.0060 |
| Au–Br from 2.79 Å | 10 | 3.031 | 0.0287 | 0.0034 | 0.0195 | 2.793 to 3.274 | 0.0139 to 0.0242 |
| Sm–Au from 3.04 Å | 10 | 3.129 | 0.0056 | 0.0024 | 0.0143 | 3.036 to 3.251 | 0.0105 to 0.0192 |
| Sm–Au from 3.48 Å | 2 | 3.477 | 0.0000 | 0.0033 | 0.0264 | 3.477 to 3.477 | 0.0264 to 0.0264 |
| Sm–Au from 3.75 Å | 4 | 3.753 | 0.0000 | 0.0039 | 0.0344 | 3.750 to 3.756 | 0.0233 to 0.0455 |
| Au–Au | 11 | 2.740 | 0.0029 | 0.0016 | 0.0074 | 2.628 to 2.801 | 0.0044 to 0.0101 |

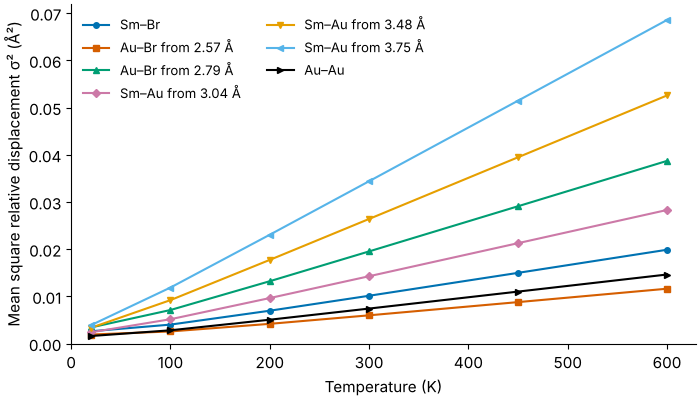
The mean σ² of each kind of near contact in S7. A stiff bond has a small value that rises slowly.

#### Pair distribution

Every pair within 13.5 Å adds a Gaussian of variance σ² at its distance. With ρᵢⱼ(r) the pairs of two elements per Å and per atom, each counted from both of its atoms, ρ the atoms per Å³ and w an element's weight, G(r) = Σ wᵢ·wⱼ·ρᵢⱼ(r)/(⟨w⟩²·r) − 4πr·ρ. Here ρ = 1/28.038. For X-rays w is taken as the atomic number, and for neutrons it is the natural element's scattering length in pymatgen's table. At 300 K, in 1/Å²:

| r (Å) | X-rays | neutrons |
| --- | --- | --- |
| 1.20 | −0.54 | −0.54 |
| 1.30 | −0.58 | −0.58 |
| 1.40 | −0.63 | −0.63 |
| 1.50 | −0.67 | −0.67 |
| 1.60 | −0.72 | −0.72 |
| 1.70 | −0.76 | −0.76 |
| 1.80 | −0.81 | −0.81 |
| 1.90 | −0.85 | −0.85 |
| 2.00 | −0.90 | −0.90 |
| 2.10 | −0.94 | −0.94 |
| 2.20 | −0.99 | −0.99 |
| 2.30 | −1.03 | −1.03 |
| 2.40 | −1.05 | −1.04 |
| 2.50 | −0.82 | −0.78 |
| 2.60 | 0.18 | −0.02 |
| 2.70 | 1.39 | 0.69 |
| 2.80 | 2.09 | 0.66 |
| 2.90 | 3.08 | 0.27 |
| 3.00 | 2.95 | −0.12 |
| 3.10 | 1.49 | −0.55 |
| 3.20 | 0.33 | −0.72 |
| 3.30 | −0.25 | −0.38 |
| 3.40 | −0.30 | 0.50 |
| 3.50 | 0.01 | 1.65 |
| 3.60 | 0.32 | 2.36 |
| 3.70 | 0.42 | 2.31 |
| 3.80 | 0.32 | 1.82 |
| 3.90 | 0.09 | 1.19 |
| 4.00 | 0.02 | 0.73 |
| 4.10 | 0.10 | 0.43 |
| 4.20 | −0.22 | 0.03 |
| 4.30 | −0.74 | −0.49 |
| 4.40 | −1.01 | −0.89 |
| 4.50 | −1.10 | −1.04 |
| 4.60 | −1.08 | −1.04 |
| 4.70 | −0.83 | −1.01 |
| 4.80 | −0.28 | −0.98 |
| 4.90 | 0.23 | −0.90 |
| 5.00 | 0.32 | −0.76 |
| 5.10 | 0.17 | −0.56 |
| 5.20 | 0.08 | −0.26 |
| 5.30 | −0.08 | 0.00 |
| 5.40 | −0.22 | 0.37 |
| 5.50 | 0.00 | 1.00 |
| 5.60 | 0.32 | 1.40 |
| 5.70 | 0.32 | 1.05 |
| 5.80 | 0.00 | 0.25 |
| 5.90 | −0.23 | −0.38 |
| 6.00 | −0.17 | −0.62 |
| 6.10 | 0.04 | −0.63 |
| 6.20 | 0.29 | −0.57 |
| 6.30 | 0.60 | −0.43 |
| 6.40 | 1.00 | −0.13 |
| 6.50 | 1.18 | 0.22 |
| 6.60 | 0.83 | 0.42 |
| 6.70 | 0.17 | 0.46 |
| 6.80 | −0.35 | 0.45 |
| 6.90 | −0.66 | 0.36 |
| 7.00 | −0.89 | 0.12 |
| 7.10 | −0.97 | −0.09 |
| 7.20 | −0.73 | 0.02 |
| 7.30 | −0.24 | 0.38 |
| 7.40 | 0.15 | 0.53 |
| 7.50 | 0.30 | 0.27 |
| 7.60 | 0.32 | −0.19 |
| 7.70 | 0.18 | −0.58 |
| 7.80 | −0.13 | −0.85 |
| 7.90 | −0.45 | −0.89 |
| 8.00 | −0.48 | −0.60 |

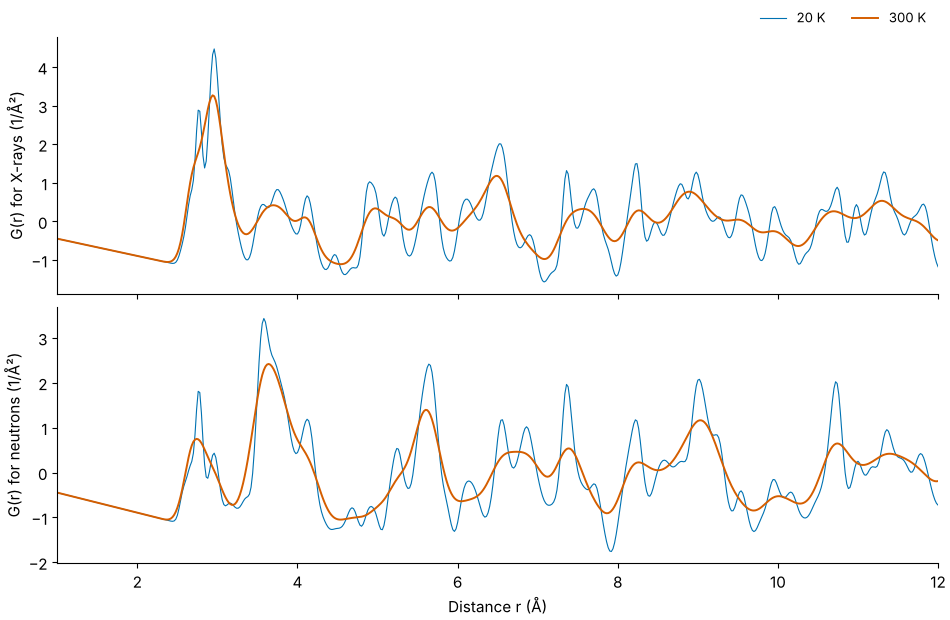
The reduced pair distribution function of S7 at 20 and 300 K, weighted for X-rays and for neutrons. The peaks' widths come from harmonic vibration alone, with no instrument's blur.

#### Kinetic energies and isotopes

An atom's kinetic energy K is half of its share of every mode's energy, and its mean force constant is its mass times its mean square angular frequency. K exceeds the classical 3kT/2 by an amount that, when hot, goes as the force constant over the mass, so among one element's sites the stiffest draws the heavy isotopes most. Modes too soft to count elsewhere are given their classical energy here. For a nominal isotope one unit heavier than the element's mean mass m, whether or not it has one, ln β = (K/kT − 3/2)/(m + 1), to first order in the mass. For the first site below at 300 K that is (39.724/25.852 − 1.5)/(79.90 + 1) = 0.45×10⁻³. Between two phases at equilibrium the difference of their 1000 ln β is the vibrational part of the fractionation, per thousand. In the heaviest elements the nucleus's size matters more.

| Element | Atoms | Nearest neighbour (Å) | K at 20 K (meV) | K at 300 K | K at 600 K | Force constant (N/m) | 1000 ln β at 300 K | At 600 K |
| --- | --- | --- | --- | --- | --- | --- | --- | --- |
| Br | 2 | 2.899 | 9.838 | 39.724 | 78.032 | 60 | 0.45 | 0.11 |
| Br | 2 | 2.986 | 10.651 | 39.840 | 78.090 | 68 | 0.51 | 0.13 |
| Br | 2 | 2.793 | 10.031 | 39.714 | 78.026 | 60 | 0.45 | 0.11 |
| Br | 2 | 2.963 | 11.042 | 39.894 | 78.117 | 71 | 0.53 | 0.13 |
| Br | 2 | 2.932 | 10.649 | 39.832 | 78.086 | 67 | 0.50 | 0.13 |
| Br | 2 | 2.926 | 10.753 | 39.846 | 78.093 | 68 | 0.51 | 0.13 |
| Br | 2 | 2.573 | 10.820 | 39.884 | 78.112 | 71 | 0.53 | 0.13 |
| Br | 2 | 2.876 | 9.996 | 39.751 | 78.045 | 62 | 0.47 | 0.12 |
| Br | 2 | 2.900 | 9.897 | 39.733 | 78.036 | 61 | 0.46 | 0.11 |
| Br | 2 | 2.945 | 10.737 | 39.840 | 78.090 | 68 | 0.51 | 0.13 |
| Br | 2 | 2.988 | 10.561 | 39.821 | 78.080 | 66 | 0.50 | 0.13 |
| Sm | 2 | 2.900 | 9.662 | 39.722 | 78.031 | 113 | 0.24 | 0.06 |
| Sm | 2 | 2.899 | 9.721 | 39.729 | 78.034 | 114 | 0.24 | 0.06 |
| Sm | 2 | 2.879 | 9.147 | 39.640 | 77.990 | 104 | 0.22 | 0.06 |
| Sm | 2 | 2.876 | 9.985 | 39.771 | 78.055 | 119 | 0.25 | 0.06 |
| Au | 2 | 2.673 | 7.548 | 39.370 | 77.853 | 93 | 0.12 | 0.03 |
| Au | 2 | 2.673 | 8.330 | 39.487 | 77.912 | 111 | 0.14 | 0.03 |
| Au | 2 | 2.573 | 7.773 | 39.443 | 77.891 | 105 | 0.13 | 0.03 |

### Limits

As a test, six supercells were drawn from the harmonic phonons' own distribution of displacements, with zero-point motion. This is the rms force that the harmonic constants miss in them, as a share of the whole, at the first of 100, 300 and 600 K where it passes 40%. The test's supercell is smaller than the phonons', and has harmonic constants of its own. A large share need not shift an element's mean frequency much.

| T (K) | All atoms of S7 | Br | Sm | Au |
| --- | --- | --- | --- | --- |
| 600 | 42% | 39% | 42% | 47% |

The motion is harmonic, so the peaks are symmetric. These values have no error bar of their own. The potential has no spins, so magnetic order, its heat capacity and its coupling to the lattice are left out. In S7 42% of the rms force at 600 K isn't harmonic, so its values at that temperature and above are rough. No separate long-range electric term is added to the phonons, so the splitting of longitudinal from transverse optical modes is missing at Γ and rough near it. Neutrons are strongly absorbed by natural Sm, and that absorption is left out.
